# Simulated properties of K6CaPbSe4O12F2, polymorph F1 (part 1 of 4)

The nominal charges in K6CaPbSe4O12F2 are K +1, Ca +2, Pb +2, Se +4, O -2 and F -1. A structure search gave the polymorphs and their orderings their names. “The learned potential” is the interatomic potential of that search. PET-MAD and PET-OMat are open learned potentials, and are named wherever they're used. These logs supplement a report on the compound, whose other calculations supply the inputs that aren't derived here.

F1-1, one ordering of polymorph F1, as relaxed in r²SCAN+rVV10 with no U, in fractional coordinates:
P1; a 7.346, b 8.725, c 14.717, α 77.1, β 80.5, γ 75.0
K 0.511 0.000 0.991
K 0.654 0.314 0.587
K 0.008 0.015 0.735
K 0.195 0.316 0.822
K 0.513 0.984 0.743
K 0.360 0.667 0.896
K 0.512 0.995 0.492
K 0.371 0.679 0.394
K 0.668 0.331 0.083
K 0.025 0.981 0.242
K 0.830 0.681 0.158
K 0.521 0.013 0.240
Ca 0.012 0.999 0.989
Ca 0.012 0.997 0.489
Pb 0.836 0.655 0.662
Pb 0.192 0.342 0.316
Se 0.858 0.665 0.913
Se 0.169 0.342 0.563
Se 0.333 0.658 0.649
Se 0.690 0.344 0.828
Se 0.169 0.335 0.067
Se 0.336 0.656 0.150
Se 0.698 0.335 0.331
Se 0.858 0.648 0.417
O 0.045 0.224 0.533
O 0.294 0.216 0.648
O 0.345 0.355 0.979
O 0.734 0.712 0.817
O 0.165 0.638 0.742
O 0.896 0.848 0.915
O 0.602 0.204 0.799
O 0.841 0.238 0.908
O 0.850 0.379 0.729
O 0.236 0.838 0.583
O 0.682 0.644 0.001
O 0.497 0.710 0.699
O 0.124 0.156 0.062
O 0.295 0.278 0.162
O 0.342 0.359 0.470
O 0.729 0.771 0.333
O 0.174 0.618 0.248
O 0.981 0.770 0.444
O 0.531 0.297 0.277
O 0.788 0.148 0.392
O 0.868 0.357 0.239
O 0.185 0.761 0.070
O 0.689 0.631 0.511
O 0.418 0.798 0.181
F 0.250 0.994 0.874
F 0.776 0.991 0.607
F 0.251 0.005 0.372
F 0.776 0.003 0.105
K has 6 to 10 O/F at 2.49–3.40 Å (uncounted ones from 3.33); Ca has 6 O/F at 2.22–2.32 Å; Pb has 5 O at 2.37–2.81 Å (uncounted ones from 2.80, among them F); Se has 3 O at 1.68–1.74 Å.
By those neighbours, the K polyhedra share corners, edges and faces with one another and form a three-dimensional network; no two Ca share an anion; no two Pb share an anion; no two Se share an anion. All the bonds between cations and anions together form a three-dimensional network.

F1-3, one ordering of polymorph F1, as relaxed in r²SCAN+rVV10 with no U, in fractional coordinates:
P1; a 7.338, b 8.736, c 14.706, α 77.0, β 80.5, γ 75.0
K 0.516 0.980 0.995
K 0.697 0.315 0.571
K 0.017 0.995 0.738
K 0.166 0.329 0.833
K 0.331 0.680 0.907
K 0.501 0.016 0.487
K 0.015 0.002 0.236
K 0.872 0.682 0.142
K 0.011 0.014 0.985
K 0.005 0.984 0.489
K 0.859 0.665 0.646
K 0.156 0.317 0.336
Ca 0.516 0.996 0.740
Ca 0.514 0.000 0.240
Pb 0.335 0.655 0.413
Pb 0.689 0.341 0.067
Se 0.837 0.652 0.901
Se 0.192 0.338 0.579
Se 0.358 0.662 0.662
Se 0.669 0.330 0.816
Se 0.193 0.338 0.079
Se 0.357 0.655 0.166
Se 0.668 0.349 0.312
Se 0.829 0.663 0.397
O 0.113 0.195 0.548
O 0.344 0.235 0.659
O 0.360 0.357 0.986
O 0.686 0.755 0.821
O 0.182 0.642 0.751
O 0.922 0.793 0.931
O 0.634 0.145 0.817
O 0.792 0.290 0.911
O 0.846 0.348 0.727
O 0.231 0.718 0.567
O 0.676 0.616 0.000
O 0.405 0.840 0.667
O 0.029 0.284 0.031
O 0.291 0.161 0.147
O 0.352 0.380 0.481
O 0.736 0.851 0.339
O 0.187 0.635 0.259
O 0.996 0.699 0.452
O 0.547 0.225 0.286
O 0.798 0.230 0.396
O 0.837 0.366 0.217
O 0.229 0.781 0.082
O 0.661 0.635 0.490
O 0.480 0.775 0.194
F 0.277 0.001 0.855
F 0.752 0.993 0.624
F 0.274 0.991 0.356
F 0.750 0.006 0.122
K has 6 to 9 O/F at 2.49–3.28 Å (uncounted ones from 3.36); Ca has 6 O/F at 2.22–2.32 Å; Pb has 5 O at 2.36–2.83 Å (uncounted ones from 2.80, among them F); Se has 3 O at 1.68–1.74 Å.
By those neighbours, the K polyhedra share corners, edges and faces with one another and form a three-dimensional network; no two Ca share an anion; no two Pb share an anion; no two Se share an anion. All the bonds between cations and anions together form a three-dimensional network.

A calculation below may use another cell or other axes, or relax the structure again.

## Charges and bonding of K6CaPbSe4O12F2 in polymorph F1

Values are for ordering F1-1 (P1) alone. It stands for 97% of this polymorph's weight at 300 K, which includes any orderings that have no DFT of their own or relax to nearly the same structure.

Bader's analysis divides space at the surfaces across which the electron density has no gradient, so that each nucleus has a basin. The basins were found in the density of all electrons, rebuilt from the projector-augmented waves, with the weights of Yu and Trinkle in critic2. The smooth valence density was then added up in them, since a grid can't resolve the cusps at the nuclei.

The cell has 52 atoms, and these vectors in Å, which fix the axes x, y and z and all fractional coordinates: a₁ = (7.3455, 0.0099, 0.0256); a₂ = (2.2514, 8.4293, -0.0007); a₃ = (2.3842, 2.7764, 14.2551). The density is that of r²SCAN+rVV10 in VASP at 600 eV, on a 3×2×2 mesh of k-points, and is tabulated on a grid of 108×128×216 points.

```
       N       E                     dE             d eps       ncg     rms          rms(c)
DAV:   1    -0.592105040788E+03   -0.59211E+03   -0.75994E+00  5320   0.152E+01    0.244E+00
DAV:   2    -0.592110946319E+03   -0.59055E-02   -0.77895E-01  6440   0.398E+00    0.217E+00
DAV:   3    -0.592107510777E+03    0.34355E-02   -0.62398E-02  6960   0.124E+00    0.184E+00
DAV:   4    -0.592102886624E+03    0.46242E-02   -0.13410E-02  6680   0.628E-01    0.531E-01
DAV:   5    -0.592102156696E+03    0.72993E-03   -0.10711E-02  6848   0.391E-01    0.370E-01
DAV:   6    -0.592102260907E+03   -0.10421E-03   -0.21552E-03  6704   0.209E-01    0.184E-01
DAV:   7    -0.592102217850E+03    0.43057E-04   -0.28699E-04  5736   0.126E-01    0.108E-01
DAV:   8    -0.592102211764E+03    0.60857E-05   -0.16634E-04  5584   0.760E-02    0.349E-02
DAV:   9    -0.592102208719E+03    0.30457E-05   -0.31502E-05  3544   0.334E-02
   1 F= -.59210221E+03 E0= -.59210221E+03  d E =-.105644-117
```

This is critic2's table, with the atoms in order of atomic number. Volumes are in bohr³, each of 0.14818 Å³. The last column has the valence electrons in each basin, and the columns cp, ncp and mult, which label the sites, aren't used. Nor are Pop and Lap, the sums of the whole density and its Laplacian, which the cusps spoil.

```
* Integrated atomic properties
# Integrable properties 1 to 4
# Id   cp   ncp   Name  Z   mult     Volume            Pop             Lap          electrons
  1    1    1      O    8   --   1.11487633E+02  9.23731594E+00  2.07339682E-01  7.21627076E+00
  2    2    2      O    8   --   1.15716246E+02  9.17874795E+00 -4.41598275E-01  7.18356754E+00
  3    3    3      O    8   --   1.15897681E+02  9.14491557E+00  2.98368447E-01  7.17602273E+00
  4    4    4      O    8   --   1.00574049E+02  9.16370857E+00  1.47687563E+00  7.17036511E+00
  5    5    5      O    8   --   1.12633862E+02  9.16018871E+00 -8.33227859E-01  7.16517728E+00
  6    6    6      O    8   --   1.13967825E+02  9.18081088E+00  4.04140003E+00  7.21206714E+00
  7    7    7      O    8   --   1.16770909E+02  9.22022830E+00 -3.04299901E-01  7.18410303E+00
  8    8    8      O    8   --   1.14254875E+02  9.21005363E+00 -1.81943554E+00  7.20539963E+00
  9    9    9      O    8   --   1.03720777E+02  9.13722868E+00  5.48949606E-01  7.17014931E+00
  10   10   10     O    8   --   1.11060260E+02  9.20045371E+00 -4.96795856E-01  7.20263705E+00
  11   11   11     O    8   --   1.16160145E+02  9.14927718E+00 -4.07047384E-01  7.17652897E+00
  12   12   12     O    8   --   1.01748237E+02  9.19067145E+00 -2.11605661E+00  7.16550317E+00
  13   13   13     O    8   --   1.13206726E+02  9.20301307E+00  1.17627741E+00  7.21330350E+00
  14   14   14     O    8   --   1.01213817E+02  9.18414694E+00  7.94342439E-01  7.16970758E+00
  15   15   15     O    8   --   1.10648367E+02  9.19275972E+00  8.83181576E-01  7.17834847E+00
  16   16   16     O    8   --   1.15799494E+02  9.18680584E+00 -3.59628918E-01  7.18301462E+00
  17   17   17     O    8   --   1.03727291E+02  9.16975933E+00  3.64781620E-01  7.16976432E+00
  18   18   18     O    8   --   1.11169094E+02  9.22986360E+00  3.70548352E-01  7.21533163E+00
  19   19   19     O    8   --   1.01612644E+02  9.18153310E+00 -1.12122182E+00  7.16456768E+00
  20   20   20     O    8   --   1.12260257E+02  9.28720962E+00 -4.04687662E-01  7.20084324E+00
  21   21   21     O    8   --   1.12017903E+02  9.14221290E+00  1.14935269E+00  7.16510373E+00
  22   22   22     O    8   --   1.14487710E+02  9.22576272E+00 -9.32222860E-01  7.20634930E+00
  23   23   23     O    8   --   1.09859971E+02  9.15888462E+00 -9.85552240E-01  7.17854063E+00
  24   24   24     O    8   --   1.17020214E+02  9.24534280E+00  1.42104322E-01  7.18256807E+00
  25   25   25     F    9   --   1.07685263E+02  9.94080512E+00 -8.83696307E-02  7.85654348E+00
  26   26   26     F    9   --   1.04278996E+02  9.93605445E+00 -1.01120698E+00  7.85296784E+00
  27   27   27     F    9   --   1.04556932E+02  9.81809805E+00  2.57682741E-01  7.85285370E+00
  28   28   28     F    9   --   1.08088530E+02  9.83087630E+00 -7.67890698E-01  7.85678657E+00
  29   29   29     K    19  --   1.34365813E+02  2.00946089E+01  1.29259892E+00  8.12557222E+00
  30   30   30     K    19  --   1.30984288E+02  1.80623515E+01  1.04955499E+00  8.13839351E+00
  31   31   31     K    19  --   1.35458761E+02  1.89990855E+01 -2.26541085E-01  8.12286964E+00
  32   32   32     K    19  --   1.28813604E+02  1.76381323E+01  1.78844757E-01  8.14035359E+00
  33   33   33     K    19  --   1.17594537E+02  1.75899619E+01 -2.90498054E-01  8.14504747E+00
  34   34   34     K    19  --   1.29833129E+02  1.76138828E+01 -2.54036706E-01  8.13744992E+00
  35   35   35     K    19  --   1.33051827E+02  1.75216051E+01 -3.59044283E-01  8.12830743E+00
  36   36   36     K    19  --   1.31426868E+02  2.24573581E+01  3.18060825E+00  8.13698871E+00
  37   37   37     K    19  --   1.30114725E+02  1.84184360E+01  5.13164232E-01  8.13684316E+00
  38   38   38     K    19  --   1.34993306E+02  1.75379246E+01  9.67303904E-02  8.12318288E+00
  39   39   39     K    19  --   1.28914357E+02  1.85513598E+01  1.28764435E+00  8.14059215E+00
  40   40   40     K    19  --   1.18230179E+02  1.79526660E+01 -9.61134667E-01  8.14411853E+00
  41   41   41     Ca   20  --   7.73907358E+01  1.81905163E+01  1.75375814E-01  8.36771035E+00
  42   42   42     Ca   20  --   7.74738925E+01  1.75953907E+01 -4.51701611E-01  8.36562389E+00
  43   43   43     Se   34  --   1.12568798E+02  3.21331937E+01 -2.58177126E+00  4.07305484E+00
  44   44   44     Se   34  --   1.03922181E+02  3.10538293E+01  5.05326639E-02  4.08806949E+00
  45   45   45     Se   34  --   1.12203145E+02  3.18693409E+01 -5.87963080E-01  4.08189638E+00
  46   46   46     Se   34  --   1.03767835E+02  3.10503694E+01 -7.30037506E-01  4.06035688E+00
  47   47   47     Se   34  --   1.12010818E+02  3.07045547E+01 -8.76749145E-01  4.07133847E+00
  48   48   48     Se   34  --   1.04292882E+02  3.08463913E+01 -5.62116830E-01  4.06284241E+00
  49   49   49     Se   34  --   1.12366970E+02  3.05575159E+01 -8.32359891E-02  4.08381012E+00
  50   50   50     Se   34  --   1.03187257E+02  3.38557466E+01 -3.13819379E-02  4.08561190E+00
  51   51   51     Pb   82  --   1.48746026E+02  8.36225640E+01  2.27499842E+00  1.45825535E+01
  52   52   52     Pb   82  --   1.48575556E+02  8.01150179E+01 -1.72580294E+00  1.45830295E+01
------------------------------------------------------------------------------------------------
  Sum                            5.95191320E+03  9.34138532E+02 -1.32627243E-12  3.80000003E+02
```

critic2 took 14.1 s, reading the grids included, with 16 threads (AMD EPYC).

The basins hold 380.000 of the cell's 380 valence electrons, and fill 881.98 of its 881.98 Å³. An atom's charge is the valence count that the calculation gives it, less the electrons N in its basin. Its radius is that of a sphere of the basin's volume.

| Site | Atoms | Fractional position | Valence | N | Charge (e) | Volume (Å³) | Radius (Å) |
| --- | --- | --- | --- | --- | --- | --- | --- |
| K1 | 1 | 0.511 0.000 0.991 | 9 | 8.126 | +0.874 | 19.91 | 1.68 |
| K2 | 1 | 0.654 0.314 0.587 | 9 | 8.138 | +0.862 | 19.41 | 1.67 |
| K3 | 1 | 0.008 0.015 0.735 | 9 | 8.123 | +0.877 | 20.07 | 1.69 |
| K4 | 1 | 0.195 0.316 0.822 | 9 | 8.140 | +0.860 | 19.09 | 1.66 |
| K5 | 1 | 0.513 0.984 0.743 | 9 | 8.145 | +0.855 | 17.43 | 1.61 |
| K6 | 1 | 0.360 0.667 0.896 | 9 | 8.137 | +0.863 | 19.24 | 1.66 |
| K7 | 1 | 0.512 0.995 0.492 | 9 | 8.128 | +0.872 | 19.72 | 1.68 |
| K8 | 1 | 0.371 0.679 0.394 | 9 | 8.137 | +0.863 | 19.48 | 1.67 |
| K9 | 1 | 0.668 0.331 0.083 | 9 | 8.137 | +0.863 | 19.28 | 1.66 |
| K10 | 1 | 0.025 0.981 0.242 | 9 | 8.123 | +0.877 | 20.00 | 1.68 |
| K11 | 1 | 0.830 0.681 0.158 | 9 | 8.141 | +0.859 | 19.10 | 1.66 |
| K12 | 1 | 0.521 0.013 0.240 | 9 | 8.144 | +0.856 | 17.52 | 1.61 |
| Ca1 | 1 | 0.012 0.999 0.989 | 10 | 8.368 | +1.632 | 11.47 | 1.40 |
| Ca2 | 1 | 0.012 0.997 0.489 | 10 | 8.366 | +1.634 | 11.48 | 1.40 |
| Pb1 | 1 | 0.836 0.655 0.662 | 16 | 14.583 | +1.417 | 22.04 | 1.74 |
| Pb2 | 1 | 0.192 0.342 0.316 | 16 | 14.583 | +1.417 | 22.02 | 1.74 |
| Se1 | 1 | 0.858 0.665 0.913 | 6 | 4.073 | +1.927 | 16.68 | 1.59 |
| Se2 | 1 | 0.169 0.342 0.563 | 6 | 4.088 | +1.912 | 15.40 | 1.54 |
| Se3 | 1 | 0.333 0.658 0.649 | 6 | 4.082 | +1.918 | 16.63 | 1.58 |
| Se4 | 1 | 0.690 0.344 0.828 | 6 | 4.060 | +1.940 | 15.38 | 1.54 |
| Se5 | 1 | 0.169 0.335 0.067 | 6 | 4.071 | +1.929 | 16.60 | 1.58 |
| Se6 | 1 | 0.336 0.656 0.150 | 6 | 4.063 | +1.937 | 15.45 | 1.55 |
| Se7 | 1 | 0.698 0.335 0.331 | 6 | 4.084 | +1.916 | 16.65 | 1.58 |
| Se8 | 1 | 0.858 0.648 0.417 | 6 | 4.086 | +1.914 | 15.29 | 1.54 |
| O1 | 1 | 0.045 0.224 0.533 | 6 | 7.216 | -1.216 | 16.52 | 1.58 |
| O2 | 1 | 0.294 0.216 0.648 | 6 | 7.184 | -1.184 | 17.15 | 1.60 |
| O3 | 1 | 0.345 0.355 0.979 | 6 | 7.176 | -1.176 | 17.17 | 1.60 |
| O4 | 1 | 0.734 0.712 0.817 | 6 | 7.170 | -1.170 | 14.90 | 1.53 |
| O5 | 1 | 0.165 0.638 0.742 | 6 | 7.165 | -1.165 | 16.69 | 1.59 |
| O6 | 1 | 0.896 0.848 0.915 | 6 | 7.212 | -1.212 | 16.89 | 1.59 |
| O7 | 1 | 0.602 0.204 0.799 | 6 | 7.184 | -1.184 | 17.30 | 1.60 |
| O8 | 1 | 0.841 0.238 0.908 | 6 | 7.205 | -1.205 | 16.93 | 1.59 |
| O9 | 1 | 0.850 0.379 0.729 | 6 | 7.170 | -1.170 | 15.37 | 1.54 |
| O10 | 1 | 0.236 0.838 0.583 | 6 | 7.203 | -1.203 | 16.46 | 1.58 |
| O11 | 1 | 0.682 0.644 0.001 | 6 | 7.176 | -1.176 | 17.21 | 1.60 |
| O12 | 1 | 0.497 0.710 0.699 | 6 | 7.165 | -1.165 | 15.08 | 1.53 |
| O13 | 1 | 0.124 0.156 0.062 | 6 | 7.213 | -1.213 | 16.78 | 1.59 |
| O14 | 1 | 0.295 0.278 0.162 | 6 | 7.170 | -1.170 | 15.00 | 1.53 |
| O15 | 1 | 0.342 0.359 0.470 | 6 | 7.178 | -1.178 | 16.40 | 1.58 |
| O16 | 1 | 0.729 0.771 0.333 | 6 | 7.183 | -1.183 | 17.16 | 1.60 |
| O17 | 1 | 0.174 0.618 0.248 | 6 | 7.170 | -1.170 | 15.37 | 1.54 |
| O18 | 1 | 0.981 0.769 0.444 | 6 | 7.215 | -1.215 | 16.47 | 1.58 |
| O19 | 1 | 0.531 0.297 0.277 | 6 | 7.165 | -1.165 | 15.06 | 1.53 |
| O20 | 1 | 0.788 0.148 0.392 | 6 | 7.201 | -1.201 | 16.64 | 1.58 |
| O21 | 1 | 0.868 0.357 0.239 | 6 | 7.165 | -1.165 | 16.60 | 1.58 |
| O22 | 1 | 0.185 0.761 0.070 | 6 | 7.206 | -1.206 | 16.97 | 1.59 |
| O23 | 1 | 0.689 0.631 0.511 | 6 | 7.178 | -1.178 | 16.28 | 1.57 |
| O24 | 1 | 0.418 0.798 0.181 | 6 | 7.183 | -1.183 | 17.34 | 1.61 |
| F1 | 1 | 0.250 0.994 0.874 | 7 | 7.856 | -0.856 | 15.96 | 1.56 |
| F2 | 1 | 0.776 0.991 0.607 | 7 | 7.853 | -0.853 | 15.45 | 1.55 |
| F3 | 1 | 0.251 0.005 0.372 | 7 | 7.853 | -0.853 | 15.49 | 1.55 |
| F4 | 1 | 0.776 0.003 0.105 | 7 | 7.857 | -0.857 | 16.02 | 1.56 |

For an error bar the charges were found again in r²SCAN with lighter settings: 500 eV, a 2×1×1 mesh, a grid of 90×108×180 points and no rVV10.

```
* Integrated atomic properties
# Integrable properties 1 to 4
# Id   cp   ncp   Name  Z   mult     Volume            Pop             Lap          electrons
  1    1    1      O    8   --   1.11428120E+02  9.39382633E+00 -1.30893064E+00  7.21596178E+00
  2    2    2      O    8   --   1.15627007E+02  9.10533367E+00 -3.18518626E+00  7.18249890E+00
  3    3    3      O    8   --   1.15861117E+02  9.20777150E+00  5.83803953E-01  7.17585512E+00
  4    4    4      O    8   --   1.00503956E+02  9.40616973E+00  6.33487354E+00  7.17000850E+00
  5    5    5      O    8   --   1.12613041E+02  9.16414138E+00 -2.28589711E+00  7.16484045E+00
  6    6    6      O    8   --   1.14019804E+02  9.13671539E+00  2.37387974E+00  7.21213913E+00
  7    7    7      O    8   --   1.16785602E+02  9.37546093E+00  5.66122754E-01  7.18350687E+00
  8    8    8      O    8   --   1.14116742E+02  9.15538172E+00  1.98751697E+00  7.20307569E+00
  9    9    9      O    8   --   1.03722075E+02  9.15236172E+00 -3.92581289E+00  7.16972025E+00
  10   10   10     O    8   --   1.11129424E+02  9.18899505E+00  3.65715273E+00  7.20211824E+00
  11   11   11     O    8   --   1.16163901E+02  9.12841028E+00 -1.19615597E-01  7.17637307E+00
  12   12   12     O    8   --   1.01713542E+02  9.12965881E+00 -1.44223821E+00  7.16561230E+00
  13   13   13     O    8   --   1.13267838E+02  9.41313148E+00  3.34038687E+00  7.21335949E+00
  14   14   14     O    8   --   1.01130960E+02  9.16103407E+00  3.28313558E+00  7.16921221E+00
  15   15   15     O    8   --   1.10531708E+02  9.13974270E+00  2.53618563E+00  7.17734990E+00
  16   16   16     O    8   --   1.15817992E+02  9.19432790E+00  9.24996350E-03  7.18199483E+00
  17   17   17     O    8   --   1.03715240E+02  9.10719460E+00 -1.74383674E+00  7.16938058E+00
  18   18   18     O    8   --   1.11113007E+02  9.30335469E+00 -1.07786649E+00  7.21517089E+00
  19   19   19     O    8   --   1.01553325E+02  9.24943830E+00  3.00857260E+00  7.16488467E+00
  20   20   20     O    8   --   1.12169818E+02  9.23027791E+00  3.23941124E-01  7.19966801E+00
  21   21   21     O    8   --   1.11972197E+02  9.18465569E+00  1.41915419E+00  7.16480574E+00
  22   22   22     O    8   --   1.14354118E+02  9.15937543E+00  1.23705727E+00  7.20414186E+00
  23   23   23     O    8   --   1.09820929E+02  9.52355883E+00 -2.26217282E-02  7.17787981E+00
  24   24   24     O    8   --   1.17096378E+02  9.12920943E+00  8.11014333E-04  7.18226456E+00
  25   25   25     F    9   --   1.07446177E+02  9.71611752E+00  1.14521112E+00  7.85604381E+00
  26   26   26     F    9   --   1.04115066E+02  1.00438179E+01 -2.99740535E-01  7.85213538E+00
  27   27   27     F    9   --   1.04358308E+02  9.77782808E+00  1.85722094E+00  7.85186019E+00
  28   28   28     F    9   --   1.07875564E+02  9.98529802E+00  1.25056263E+00  7.85641405E+00
  29   29   29     K    19  --   1.34551932E+02  1.85500859E+01 -3.15963034E-01  8.12501643E+00
  30   30   30     K    19  --   1.31062953E+02  1.81599670E+01  4.79990421E+00  8.13725486E+00
  31   31   31     K    19  --   1.35611547E+02  1.76101489E+01  2.51863980E-01  8.12204357E+00
  32   32   32     K    19  --   1.28823424E+02  1.79583356E+01 -3.24573393E+00  8.13969846E+00
  33   33   33     K    19  --   1.17744699E+02  1.85880186E+01 -3.97658481E-02  8.14619987E+00
  34   34   34     K    19  --   1.29833625E+02  1.75125613E+01  7.63097130E+00  8.13598485E+00
  35   35   35     K    19  --   1.33365887E+02  1.73832912E+01 -6.13557027E-01  8.12794564E+00
  36   36   36     K    19  --   1.31447479E+02  1.73697202E+01  1.61317541E+00  8.13554486E+00
  37   37   37     K    19  --   1.30147603E+02  1.90706629E+01  2.51557346E+00  8.13547244E+00
  38   38   38     K    19  --   1.35039167E+02  1.78636448E+01 -1.43558033E+00  8.12207576E+00
  39   39   39     K    19  --   1.28964218E+02  1.71873787E+01 -2.62545117E+00  8.13995517E+00
  40   40   40     K    19  --   1.18371689E+02  1.79659888E+01 -4.96315131E-01  8.14535373E+00
  41   41   41     Ca   20  --   7.76061887E+01  2.72837635E+01  1.09074846E+00  8.36794489E+00
  42   42   42     Ca   20  --   7.77435432E+01  1.90445064E+01  1.41952598E+00  8.36610210E+00
  43   43   43     Se   34  --   1.12594804E+02  3.18273081E+01 -5.95464207E+00  4.07732837E+00
  44   44   44     Se   34  --   1.03964577E+02  3.09187340E+01 -4.11435506E-01  4.09200872E+00
  45   45   45     Se   34  --   1.12211280E+02  4.70156904E+01  1.07162239E+00  4.08593847E+00
  46   46   46     Se   34  --   1.03700024E+02  4.09756198E+01 -6.57530880E+00  4.06264126E+00
  47   47   47     Se   34  --   1.12043751E+02  3.20702876E+01 -6.31224006E+00  4.07537993E+00
  48   48   48     Se   34  --   1.04274460E+02  3.80212865E+01 -4.79121726E+00  4.06556641E+00
  49   49   49     Se   34  --   1.12355721E+02  3.07972435E+01 -4.54893562E-01  4.08776677E+00
  50   50   50     Se   34  --   1.03228993E+02  3.51155628E+01  3.98532691E-01  4.08945262E+00
  51   51   51     Pb   82  --   1.48704217E+02  8.03194046E+01 -1.41233129E+00  1.45794946E+01
  52   52   52     Pb   82  --   1.48498462E+02  8.44346345E+01 -5.61057530E+00  1.45795497E+01
------------------------------------------------------------------------------------------------
  Sum                            5.95191320E+03  9.73906434E+02  3.06954462E-12  3.79999996E+02
```

critic2 took 5.4 s, reading the grids included, with 16 threads (AMD EPYC).

Then they were found with those settings in the hybrid HSE06.

```
       N       E                     dE             d eps       ncg     rms          rms(c)
DAV:   1    -0.373439338598E+03   -0.37344E+03   -0.90443E+00  1240   0.184E+01    0.374E+00
DAV:   2    -0.373470993968E+03   -0.31655E-01   -0.72078E-01  1512   0.482E+00    0.333E+00
DAV:   3    -0.373426259352E+03    0.44735E-01   -0.10723E-01  1504   0.222E+00    0.252E+00
DAV:   4    -0.373406264264E+03    0.19995E-01   -0.31164E-02  1016   0.124E+00    0.187E+00
DAV:   5    -0.373398784244E+03    0.74800E-02   -0.14240E-02  1040   0.733E-01    0.137E+00
DAV:   6    -0.373395973359E+03    0.28109E-02   -0.45338E-03   784   0.433E-01    0.101E+00
DAV:   7    -0.373394785093E+03    0.11883E-02   -0.19446E-03   648   0.300E-01    0.747E-01
DAV:   8    -0.373394284108E+03    0.50099E-03   -0.12703E-03   592   0.232E-01    0.552E-01
DAV:   9    -0.373394091708E+03    0.19240E-03   -0.94823E-04   552   0.195E-01    0.408E-01
DAV:  10    -0.373394016236E+03    0.75472E-04   -0.59857E-04   528   0.159E-01    0.300E-01
DAV:  11    -0.373393997854E+03    0.18382E-04   -0.46217E-04   528   0.136E-01    0.219E-01
DAV:  12    -0.373394002789E+03   -0.49349E-05   -0.33824E-04   528   0.117E-01    0.159E-01
DAV:  13    -0.373394012290E+03   -0.95007E-05   -0.24955E-04   496   0.107E-01    0.115E-01
DAV:  14    -0.373394024034E+03   -0.11744E-04   -0.19069E-04   480   0.852E-02
   1 F= -.37339402E+03 E0= -.37339402E+03  d E =-.113252-146
```

```
* Integrated atomic properties
# Integrable properties 1 to 4
# Id   cp   ncp   Name  Z   mult     Volume            Pop             Lap          electrons
  1    1    1      O    8   --   1.11823347E+02  9.41144239E+00 -1.21761863E+00  7.23343840E+00
  2    2    2      O    8   --   1.15848215E+02  9.11940584E+00 -2.52340871E+00  7.19680770E+00
  3    3    3      O    8   --   1.16177296E+02  9.22419548E+00  4.62986772E-01  7.19174981E+00
  4    4    4      O    8   --   1.01033128E+02  9.42530242E+00  6.24788217E+00  7.18861180E+00
  5    5    5      O    8   --   1.13242142E+02  9.18399144E+00 -2.29352643E+00  7.18454250E+00
  6    6    6      O    8   --   1.14247484E+02  9.15202538E+00  2.52013419E+00  7.22646173E+00
  7    7    7      O    8   --   1.17040597E+02  9.39022309E+00  6.25608838E-01  7.19786508E+00
  8    8    8      O    8   --   1.14493422E+02  9.17263340E+00  2.19532706E+00  7.21934027E+00
  9    9    9      O    8   --   1.04359911E+02  9.17327265E+00 -3.82678847E+00  7.18976878E+00
  10   10   10     O    8   --   1.11419167E+02  9.20485806E+00  2.99907465E+00  7.21796757E+00
  11   11   11     O    8   --   1.16479434E+02  9.14494861E+00 -1.99401600E-01  7.19225835E+00
  12   12   12     O    8   --   1.02232334E+02  9.14823062E+00 -1.85556302E+00  7.18400660E+00
  13   13   13     O    8   --   1.13498124E+02  9.42839973E+00  3.53086758E+00  7.22773677E+00
  14   14   14     O    8   --   1.01655143E+02  9.18022321E+00  4.21116553E+00  7.18770914E+00
  15   15   15     O    8   --   1.11096912E+02  9.15942694E+00  2.20878860E+00  7.19703469E+00
  16   16   16     O    8   --   1.16034871E+02  9.20848863E+00 -9.34655120E-03  7.19637927E+00
  17   17   17     O    8   --   1.04353279E+02  9.12804386E+00 -1.48012339E+00  7.18945987E+00
  18   18   18     O    8   --   1.11486045E+02  9.32072521E+00 -1.05406790E+00  7.23242892E+00
  19   19   19     O    8   --   1.02082586E+02  9.26799919E+00  3.16808026E+00  7.18331712E+00
  20   20   20     O    8   --   1.12454913E+02  9.24585097E+00  3.46332812E-01  7.21527488E+00
  21   21   21     O    8   --   1.12602354E+02  9.20462939E+00  8.65047674E-01  7.18455838E+00
  22   22   22     O    8   --   1.14734505E+02  9.17672309E+00  1.76473184E+00  7.22044208E+00
  23   23   23     O    8   --   1.10374027E+02  9.54305796E+00 -7.52007717E-01  7.19748826E+00
  24   24   24     O    8   --   1.17359315E+02  9.14412209E+00  5.98056688E-02  7.19659240E+00
  25   25   25     F    9   --   1.07371971E+02  9.72388543E+00  1.08685829E+00  7.86281490E+00
  26   26   26     F    9   --   1.04336715E+02  1.00542977E+01 -5.36650082E-01  7.86261467E+00
  27   27   27     F    9   --   1.04590743E+02  9.78854623E+00  1.51661128E+00  7.86247128E+00
  28   28   28     F    9   --   1.07799319E+02  9.99292105E+00  1.16393498E+00  7.86312411E+00
  29   29   29     K    19  --   1.34786853E+02  1.85457394E+01 -3.46335344E-01  8.11980498E+00
  30   30   30     K    19  --   1.31210643E+02  1.81559117E+01  4.77623742E+00  8.13403672E+00
  31   31   31     K    19  --   1.35886416E+02  1.76055967E+01  2.29603393E-01  8.11757003E+00
  32   32   32     K    19  --   1.28921917E+02  1.79544298E+01 -3.10521846E+00  8.13579050E+00
  33   33   33     K    19  --   1.17724300E+02  1.85832692E+01  1.97449395E-01  8.14126834E+00
  34   34   34     K    19  --   1.29923622E+02  1.75088415E+01  7.77903432E+00  8.13221171E+00
  35   35   35     K    19  --   1.33636873E+02  1.73783632E+01 -6.37608263E-01  8.12395783E+00
  36   36   36     K    19  --   1.31606694E+02  1.73655699E+01  1.86966671E+00  8.13231791E+00
  37   37   37     K    19  --   1.30238188E+02  1.90670466E+01  2.46949541E+00  8.13166700E+00
  38   38   38     K    19  --   1.35308602E+02  1.78591840E+01 -1.46623873E+00  8.11764007E+00
  39   39   39     K    19  --   1.29063823E+02  1.71834163E+01 -2.67281208E+00  8.13602899E+00
  40   40   40     K    19  --   1.18355054E+02  1.79612058E+01 -4.45562626E-01  8.14044157E+00
  41   41   41     Ca   20  --   7.72674383E+01  2.72670642E+01  8.86418101E-01  8.35059021E+00
  42   42   42     Ca   20  --   7.74045284E+01  1.90270545E+01  1.37353505E+00  8.34931472E+00
  43   43   43     Se   34  --   1.11684557E+02  3.17915775E+01 -6.12517703E+00  4.04235917E+00
  44   44   44     Se   34  --   1.03318786E+02  3.08852401E+01 -4.23332800E-01  4.05967003E+00
  45   45   45     Se   34  --   1.11355341E+02  4.69796385E+01  7.60360771E-01  4.05133027E+00
  46   46   46     Se   34  --   1.02734764E+02  4.09377579E+01 -5.95639272E+00  4.02568560E+00
  47   47   47     Se   34  --   1.11142068E+02  3.20345149E+01 -6.80429407E+00  4.04040259E+00
  48   48   48     Se   34  --   1.03303507E+02  3.79834054E+01 -5.12713344E+00  4.02852134E+00
  49   49   49     Se   34  --   1.11487206E+02  3.07615497E+01 -4.60040177E-01  4.05330356E+00
  50   50   50     Se   34  --   1.02587157E+02  3.50823520E+01  3.05649014E-01  4.05734220E+00
  51   51   51     Pb   82  --   1.46478885E+02  8.02772299E+01 -9.18135323E-01  1.45382376E+01
  52   52   52     Pb   82  --   1.46258683E+02  8.43921614E+01 -5.38390421E+00  1.45382374E+01
------------------------------------------------------------------------------------------------
  Sum                            5.95191320E+03  9.73905990E+02 -1.54196655E-11  3.79999996E+02
```

The error bar is the root of the sum of the squares of the two changes in each element's mean. It covers the settings and the choice between these two functionals, and not the choice of how to divide space.

| Element | First run (e) | Lighter settings (e) | HSE06 (e) | ± |
| --- | --- | --- | --- | --- |
| K | +0.865 | +0.866 | +0.870 | 0.004 |
| Ca | +1.633 | +1.633 | +1.650 | 0.017 |
| Pb | +1.417 | +1.421 | +1.462 | 0.041 |
| Se | +1.924 | +1.920 | +1.955 | 0.035 |
| O | -1.186 | -1.185 | -1.202 | 0.017 |
| F | -0.855 | -0.854 | -0.863 | 0.009 |

Hirshfeld's rule divides space otherwise. It shares the density at each point among the atoms in proportion to their free, neutral densities, and usually gives smaller charges. Here it was applied to the smooth valence density of the first run.

```
* Integrated atomic properties
# Integrable properties 1 to 4
# Id   cp   ncp   Name  Z   mult     Volume            Pop             Lap          electrons
  1    1    1      O    8   --   6.60449255E+01  8.33708715E+00 -2.28950305E+00  6.30184902E+00
  2    2    2      O    8   --   7.09088310E+01  8.33661138E+00 -2.09249004E+00  6.32620598E+00
  3    3    3      O    8   --   7.20654211E+01  8.31820963E+00 -2.06040449E+00  6.33399066E+00
  4    4    4      O    8   --   6.28109430E+01  8.30414161E+00 -2.21292376E+00  6.29530968E+00
  5    5    5      O    8   --   7.00439343E+01  8.32684132E+00 -2.10122161E+00  6.31646234E+00
  6    6    6      O    8   --   6.62711115E+01  8.27086150E+00 -2.30776169E+00  6.28754424E+00
  7    7    7      O    8   --   7.08486232E+01  8.36593611E+00 -2.10708864E+00  6.31413452E+00
  8    8    8      O    8   --   6.68413769E+01  8.30836352E+00 -2.29804998E+00  6.28933151E+00
  9    9    9      O    8   --   6.53648327E+01  8.28505421E+00 -2.22889831E+00  6.30344497E+00
  10   10   10     O    8   --   6.59013348E+01  8.30378262E+00 -2.29211841E+00  6.29146016E+00
  11   11   11     O    8   --   7.20962076E+01  8.32236774E+00 -2.06014349E+00  6.33431208E+00
  12   12   12     O    8   --   6.31434053E+01  8.32828816E+00 -2.21290025E+00  6.28752878E+00
  13   13   13     O    8   --   6.60659343E+01  8.29209966E+00 -2.31386864E+00  6.28779305E+00
  14   14   14     O    8   --   6.30152909E+01  8.32344185E+00 -2.22032908E+00  6.29356431E+00
  15   15   15     O    8   --   6.92283339E+01  8.35839668E+00 -2.12944783E+00  6.32917365E+00
  16   16   16     O    8   --   7.09284109E+01  8.34611916E+00 -2.08259992E+00  6.32700432E+00
  17   17   17     O    8   --   6.53893163E+01  8.31808009E+00 -2.23189101E+00  6.30355356E+00
  18   18   18     O    8   --   6.59419257E+01  8.32953640E+00 -2.28463275E+00  6.30071849E+00
  19   19   19     O    8   --   6.31651079E+01  8.32121371E+00 -2.20774113E+00  6.28855804E+00
  20   20   20     O    8   --   6.63042968E+01  8.39176482E+00 -2.30242207E+00  6.29092897E+00
  21   21   21     O    8   --   6.96147590E+01  8.30680965E+00 -2.11228772E+00  6.31436804E+00
  22   22   22     O    8   --   6.69388156E+01  8.32395942E+00 -2.30185247E+00  6.29025426E+00
  23   23   23     O    8   --   6.88221239E+01  8.32379677E+00 -2.12831375E+00  6.32868505E+00
  24   24   24     O    8   --   7.10262725E+01  8.39126169E+00 -2.11595227E+00  6.31288908E+00
  25   25   25     F    9   --   6.71076908E+01  9.41377332E+00 -2.15580266E+00  7.32968016E+00
  26   26   26     F    9   --   6.57253388E+01  9.40010384E+00 -2.18757926E+00  7.31711094E+00
  27   27   27     F    9   --   6.58383320E+01  9.28241605E+00 -2.17880444E+00  7.31726804E+00
  28   28   28     F    9   --   6.72226157E+01  9.30368757E+00 -2.14850286E+00  7.32976743E+00
  29   29   29     K    19  --   1.78321157E+02  2.06409175E+01  1.87289802E+00  8.66410643E+00
  30   30   30     K    19  --   1.81754736E+02  1.86662705E+01  1.96223974E+00  8.72978768E+00
  31   31   31     K    19  --   1.78800153E+02  1.95520626E+01  1.89374842E+00  8.66735183E+00
  32   32   32     K    19  --   1.79905077E+02  1.82406274E+01  1.98748656E+00  8.73115196E+00
  33   33   33     K    19  --   1.68544330E+02  1.81828467E+01  2.14539387E+00  8.73153799E+00
  34   34   34     K    19  --   1.81550966E+02  1.82133809E+01  1.97737878E+00  8.72486817E+00
  35   35   35     K    19  --   1.75844455E+02  1.80858271E+01  1.94603321E+00  8.68313348E+00
  36   36   36     K    19  --   1.82207307E+02  2.30606716E+01  1.93477031E+00  8.72786916E+00
  37   37   37     K    19  --   1.81858804E+02  1.90172919E+01  1.97011335E+00  8.72371836E+00
  38   38   38     K    19  --   1.78389625E+02  1.80916929E+01  1.91446408E+00  8.66841796E+00
  39   39   39     K    19  --   1.80156556E+02  1.91540710E+01  1.98365188E+00  8.73156251E+00
  40   40   40     K    19  --   1.69243583E+02  1.85443467E+01  2.14107592E+00  8.72937390E+00
  41   41   41     Ca   20  --   1.81280294E+02  1.95319648E+01  4.64002214E+00  9.70264579E+00
  42   42   42     Ca   20  --   1.77916754E+02  1.89566212E+01  4.64767449E+00  9.71817516E+00
  43   43   43     Se   34  --   1.49354158E+02  3.35574604E+01  2.82906404E+00  5.55769816E+00
  44   44   44     Se   34  --   1.43326135E+02  3.24955235E+01  2.88208256E+00  5.58862350E+00
  45   45   45     Se   34  --   1.47435151E+02  3.32904579E+01  2.84904248E+00  5.56290561E+00
  46   46   46     Se   34  --   1.43677158E+02  3.24809899E+01  2.89284193E+00  5.55170623E+00
  47   47   47     Se   34  --   1.48982786E+02  3.21319906E+01  2.84976295E+00  5.55915401E+00
  48   48   48     Se   34  --   1.43963269E+02  3.22741655E+01  2.89859925E+00  5.55128257E+00
  49   49   49     Se   34  --   1.47677356E+02  3.19747985E+01  2.85265307E+00  5.56085605E+00
  50   50   50     Se   34  --   1.43086789E+02  3.52995922E+01  2.87019354E+00  5.58824504E+00
  51   51   51     Pb   82  --   2.01988453E+02  8.44833839E+01  2.70966898E+00  1.54504151E+01
  52   52   52     Pb   82  --   2.01972636E+02  8.09775712E+01  2.71467199E+00  1.54525250E+01
------------------------------------------------------------------------------------------------
  Sum                            5.95191320E+03  9.34138532E+02  6.56573906E-10  3.80000003E+02
```

critic2 took 30.7 s, reading the grids included, with 16 threads (AMD EPYC).

| Element | Valence | Mean N | Hirshfeld charge (e) | Bader charge (e) |
| --- | --- | --- | --- | --- |
| K | 9 | 8.709 | +0.291 | +0.865 |
| Ca | 10 | 9.710 | +0.290 | +1.633 |
| Pb | 16 | 15.451 | +0.549 | +1.417 |
| Se | 6 | 5.565 | +0.435 | +1.924 |
| O | 6 | 6.306 | -0.306 | -1.186 |
| F | 7 | 7.323 | -0.323 | -0.855 |

The nominal charges are oxidation states that were assumed with the composition, and not calculated, so they need not be this structure's. Against them the mean Bader charges are K +0.87 for +1 (87%), Ca +1.63 for +2 (82%), Pb +1.42 for +2 (71%), Se +1.92 for +4 (48%), O -1.19 for -2 (59%) and F -0.85 for -1 (85%).

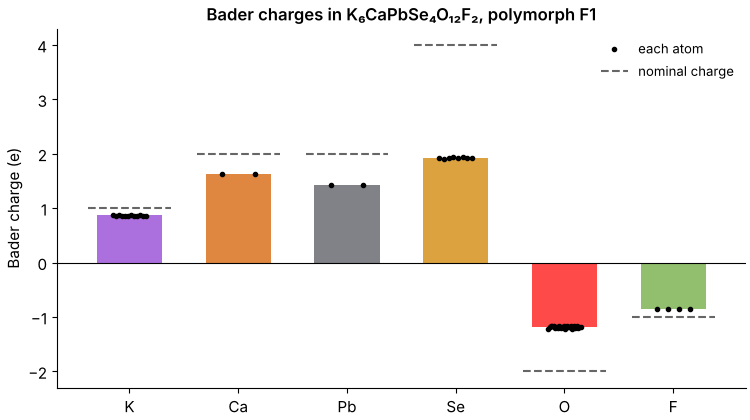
The Bader charge of each atom (dots) and each element's mean (bars), with the assumed nominal charges (dashed).

Neighbours are pairs with no third atom in the sphere that they span, and within 1.2 times either atom's nearest distance, with each distance scaled by the two covalent radii. A contact with under a fifth of the density of the densest one between the same elements is left out, as is one whose line dips twice. Along each pair's straight line the density of all electrons was interpolated, and its least value found. That lies close to the bond critical point of an unbent bond. It is low where closed shells touch, and higher where electrons are shared. Its place divides the distance into two radii.

| Pair | Distance (Å) | In the cell | Least density (e/Å³) | First radius (Å) | Second radius (Å) |
| --- | --- | --- | --- | --- | --- |
| Se4–O7 | 1.681 | 1 | 1.501 | 0.81 | 0.87 |
| Se6–O24 | 1.682 | 1 | 1.496 | 0.81 | 0.87 |
| Se8–O16 | 1.685 | 1 | 1.488 | 0.81 | 0.88 |
| Se2–O2 | 1.687 | 1 | 1.483 | 0.81 | 0.88 |
| Se1–O11 | 1.691 | 1 | 1.471 | 0.81 | 0.88 |
| Se5–O3 | 1.691 | 1 | 1.473 | 0.81 | 0.88 |
| Se3–O5 | 1.695 | 1 | 1.461 | 0.81 | 0.88 |
| Se3–O10 | 1.696 | 1 | 1.444 | 0.81 | 0.88 |
| Se7–O21 | 1.697 | 1 | 1.455 | 0.81 | 0.88 |
| Se4–O8 | 1.698 | 1 | 1.439 | 0.82 | 0.88 |
| Se5–O13 | 1.698 | 1 | 1.438 | 0.82 | 0.88 |
| Se7–O20 | 1.698 | 1 | 1.440 | 0.82 | 0.88 |
| Se1–O6 | 1.699 | 1 | 1.435 | 0.82 | 0.88 |
| Se6–O22 | 1.700 | 1 | 1.434 | 0.82 | 0.88 |
| Se8–O18 | 1.703 | 1 | 1.422 | 0.82 | 0.89 |
| Se2–O1 | 1.705 | 1 | 1.416 | 0.82 | 0.89 |
| Se7–O19 | 1.705 | 1 | 1.423 | 0.82 | 0.89 |
| Se3–O12 | 1.706 | 1 | 1.418 | 0.82 | 0.89 |
| Se2–O15 | 1.710 | 1 | 1.414 | 0.82 | 0.89 |
| Se1–O4 | 1.711 | 1 | 1.404 | 0.82 | 0.89 |
| Se5–O14 | 1.711 | 1 | 1.403 | 0.82 | 0.89 |
| Se8–O23 | 1.712 | 1 | 1.409 | 0.82 | 0.89 |
| Se6–O17 | 1.737 | 1 | 1.333 | 0.83 | 0.90 |
| Se4–O9 | 1.738 | 1 | 1.331 | 0.83 | 0.90 |
| Pb1–O9 | 2.366 | 1 | 0.397 | 1.25 | 1.11 |
| Pb2–O17 | 2.370 | 1 | 0.392 | 1.26 | 1.11 |
| Pb2–O14 | 2.400 | 1 | 0.359 | 1.27 | 1.13 |
| Pb1–O4 | 2.404 | 1 | 0.354 | 1.27 | 1.13 |
| Pb1–O12 | 2.406 | 1 | 0.351 | 1.28 | 1.13 |
| Pb2–O19 | 2.406 | 1 | 0.350 | 1.28 | 1.13 |
| Ca1–F4 | 2.220 | 1 | 0.321 | 1.13 | 1.09 |
| Ca1–F1 | 2.220 | 1 | 0.321 | 1.13 | 1.09 |
| Ca2–F3 | 2.243 | 1 | 0.303 | 1.14 | 1.10 |
| Ca2–F2 | 2.246 | 1 | 0.301 | 1.15 | 1.10 |
| Ca1–O13 | 2.283 | 1 | 0.286 | 1.16 | 1.12 |
| Ca1–O6 | 2.284 | 1 | 0.287 | 1.16 | 1.12 |
| Ca2–O10 | 2.291 | 1 | 0.280 | 1.17 | 1.12 |
| Ca2–O18 | 2.299 | 1 | 0.274 | 1.17 | 1.13 |
| Ca2–O20 | 2.299 | 1 | 0.278 | 1.17 | 1.13 |
| Ca2–O1 | 2.303 | 1 | 0.272 | 1.17 | 1.13 |
| Ca1–O8 | 2.318 | 1 | 0.262 | 1.18 | 1.14 |
| Ca1–O22 | 2.319 | 1 | 0.261 | 1.18 | 1.14 |
| K5–F1 | 2.494 | 1 | 0.173 | 1.30 | 1.20 |
| K12–F4 | 2.494 | 1 | 0.173 | 1.30 | 1.20 |
| K12–F3 | 2.542 | 1 | 0.154 | 1.32 | 1.22 |
| K5–F2 | 2.546 | 1 | 0.153 | 1.32 | 1.22 |
| K4–F1 | 2.679 | 1 | 0.113 | 1.39 | 1.29 |
| K11–F4 | 2.681 | 1 | 0.113 | 1.39 | 1.29 |
| K2–F2 | 2.695 | 1 | 0.108 | 1.40 | 1.29 |
| K8–F3 | 2.710 | 1 | 0.105 | 1.41 | 1.30 |
| K6–F1 | 2.716 | 1 | 0.104 | 1.41 | 1.30 |
| K9–F4 | 2.724 | 1 | 0.102 | 1.42 | 1.31 |
| K7–F2 | 2.763 | 1 | 0.093 | 1.44 | 1.33 |
| K1–F4 | 2.778 | 1 | 0.090 | 1.42 | 1.36 |
| K7–F3 | 2.783 | 1 | 0.089 | 1.42 | 1.36 |
| K1–F1 | 2.790 | 1 | 0.088 | 1.42 | 1.37 |
| K10–F3 | 2.808 | 1 | 0.084 | 1.43 | 1.38 |
| K3–F2 | 2.819 | 1 | 0.082 | 1.44 | 1.38 |
| K3–F1 | 2.876 | 1 | 0.072 | 1.47 | 1.41 |
| K10–F4 | 2.891 | 1 | 0.070 | 1.47 | 1.42 |
| K5–O7 | 2.516 | 1 | 0.167 | 1.31 | 1.21 |
| K12–O16 | 2.529 | 1 | 0.165 | 1.32 | 1.21 |
| K5–O2 | 2.542 | 1 | 0.160 | 1.32 | 1.22 |
| K12–O24 | 2.550 | 1 | 0.154 | 1.33 | 1.22 |
| K12–O14 | 2.620 | 1 | 0.142 | 1.34 | 1.28 |
| K5–O4 | 2.624 | 1 | 0.143 | 1.34 | 1.29 |
| K5–O12 | 2.645 | 1 | 0.135 | 1.35 | 1.30 |
| K12–O19 | 2.678 | 1 | 0.127 | 1.37 | 1.31 |
| K7–O10 | 2.739 | 1 | 0.114 | 1.40 | 1.34 |
| K6–O3 | 2.748 | 1 | 0.111 | 1.40 | 1.35 |
| K9–O11 | 2.751 | 1 | 0.111 | 1.40 | 1.35 |
| K7–O20 | 2.752 | 1 | 0.110 | 1.40 | 1.35 |
| K4–O5 | 2.761 | 1 | 0.110 | 1.41 | 1.35 |
| K11–O21 | 2.770 | 1 | 0.107 | 1.41 | 1.36 |
| K11–O16 | 2.786 | 1 | 0.103 | 1.42 | 1.37 |
| K8–O18 | 2.790 | 1 | 0.102 | 1.42 | 1.37 |
| K2–O23 | 2.797 | 1 | 0.101 | 1.43 | 1.37 |
| K2–O1 | 2.797 | 1 | 0.100 | 1.43 | 1.37 |
| K4–O2 | 2.818 | 1 | 0.096 | 1.41 | 1.41 |
| K8–O15 | 2.819 | 1 | 0.096 | 1.41 | 1.41 |
| K11–O11 | 2.819 | 1 | 0.098 | 1.41 | 1.41 |
| K3–O6 | 2.829 | 1 | 0.092 | 1.41 | 1.41 |
| K4–O3 | 2.833 | 1 | 0.095 | 1.42 | 1.42 |
| K10–O13 | 2.833 | 1 | 0.092 | 1.42 | 1.42 |
| K9–O19 | 2.839 | 1 | 0.090 | 1.45 | 1.39 |
| K6–O22 | 2.857 | 1 | 0.089 | 1.43 | 1.43 |
| K9–O8 | 2.865 | 1 | 0.088 | 1.43 | 1.43 |
| K4–O8 | 2.872 | 1 | 0.086 | 1.44 | 1.44 |
| K6–O12 | 2.882 | 1 | 0.082 | 1.44 | 1.44 |
| K4–O7 | 2.883 | 1 | 0.084 | 1.44 | 1.44 |
| K6–O4 | 2.885 | 1 | 0.082 | 1.44 | 1.44 |
| K8–O16 | 2.889 | 1 | 0.085 | 1.44 | 1.44 |
| K11–O22 | 2.899 | 1 | 0.081 | 1.45 | 1.45 |
| K9–O14 | 2.904 | 1 | 0.079 | 1.45 | 1.45 |
| K11–O17 | 2.915 | 1 | 0.078 | 1.46 | 1.46 |
| K1–O6 | 2.945 | 1 | 0.075 | 1.47 | 1.47 |
| K2–O9 | 2.949 | 1 | 0.073 | 1.47 | 1.47 |
| K4–O9 | 2.949 | 1 | 0.073 | 1.47 | 1.47 |
| K8–O17 | 2.986 | 1 | 0.068 | 1.49 | 1.49 |
| K6–Se4 | 3.426 | 1 | 0.056 | 1.54 | 1.88 |
| K9–Se6 | 3.448 | 1 | 0.053 | 1.55 | 1.90 |
| K2–Se3 | 3.503 | 1 | 0.046 | 1.58 | 1.93 |
| K8–Se7 | 3.527 | 1 | 0.043 | 1.62 | 1.90 |
| K12–Pb2 | 3.500 | 1 | 0.046 | 1.65 | 1.85 |
| K5–Pb1 | 3.514 | 1 | 0.045 | 1.65 | 1.86 |
| K5–K6 | 3.452 | 1 | 0.026 | 1.73 | 1.73 |
| K12–K9 | 3.471 | 1 | 0.026 | 1.74 | 1.74 |
| K11–K12 | 3.501 | 1 | 0.025 | 1.75 | 1.75 |
| K4–K5 | 3.510 | 1 | 0.025 | 1.75 | 1.75 |
| K2–K5 | 3.533 | 1 | 0.024 | 1.77 | 1.77 |
| K12–K8 | 3.560 | 1 | 0.023 | 1.78 | 1.78 |
| K10–K12 | 3.649 | 1 | 0.018 | 1.82 | 1.82 |
| K3–K5 | 3.665 | 1 | 0.018 | 1.83 | 1.83 |
| K5–K7 | 3.673 | 1 | 0.018 | 1.84 | 1.84 |
| K12–K7 | 3.675 | 1 | 0.017 | 1.84 | 1.84 |
| K1–K5 | 3.678 | 1 | 0.018 | 1.84 | 1.84 |
| K3–K5 | 3.701 | 1 | 0.018 | 1.85 | 1.85 |
| K1–K12 | 3.703 | 1 | 0.018 | 1.85 | 1.85 |
| K10–K12 | 3.715 | 1 | 0.018 | 1.86 | 1.86 |
| K2–K3 | 3.758 | 1 | 0.016 | 1.88 | 1.88 |
| K10–K8 | 3.758 | 1 | 0.016 | 1.88 | 1.88 |
| K3–K4 | 3.788 | 1 | 0.015 | 1.89 | 1.89 |
| K10–K11 | 3.802 | 1 | 0.015 | 1.90 | 1.90 |
| K2–K7 | 3.810 | 1 | 0.015 | 1.91 | 1.91 |
| K7–K8 | 3.812 | 1 | 0.015 | 1.91 | 1.91 |
| K1–K4 | 3.833 | 1 | 0.016 | 1.92 | 1.92 |
| K1–K11 | 3.840 | 1 | 0.016 | 1.92 | 1.92 |
| K6–K9 | 4.038 | 1 | 0.015 | 2.02 | 2.02 |

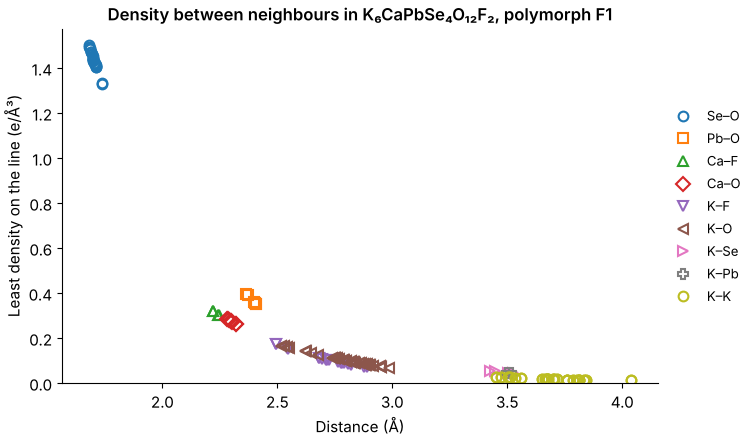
The least electron density on the straight line between each pair of neighbours, against their distance.

This is the density in e/Å³ along the densest contact of each pair of elements, against the share of the way from the first atom to the second.

| Share | Se–O, 1.68 Å | Pb–O, 2.37 Å | Ca–F, 2.22 Å | Ca–O, 2.28 Å | K–F, 2.49 Å | K–O, 2.52 Å | K–Se, 3.43 Å | K–Pb, 3.50 Å | K–K, 3.45 Å |
| --- | --- | --- | --- | --- | --- | --- | --- | --- | --- |
| 0.15 | 78.3 | 38 | 8.3 | 7.76 | 5.63 | 5.51 | 3.71 | 3.6 | 3.67 |
| 0.20 | 34.4 | 16.4 | 5.49 | 5.3 | 3.84 | 3.8 | 2.03 | 1.9 | 1.99 |
| 0.25 | 13.2 | 7.88 | 3.83 | 3.59 | 2.6 | 2.54 | 0.903 | 0.821 | 0.873 |
| 0.30 | 5.35 | 3.65 | 2.3 | 2.08 | 1.52 | 1.47 | 0.372 | 0.331 | 0.356 |
| 0.35 | 2.66 | 1.75 | 1.27 | 1.12 | 0.827 | 0.793 | 0.155 | 0.137 | 0.144 |
| 0.40 | 1.78 | 0.921 | 0.694 | 0.601 | 0.443 | 0.422 | 0.0753 | 0.0668 | 0.063 |
| 0.45 | 1.53 | 0.557 | 0.417 | 0.361 | 0.252 | 0.24 | 0.0554 | 0.0466 | 0.0337 |
| 0.50 | 1.52 | 0.416 | 0.324 | 0.287 | 0.179 | 0.172 | 0.0678 | 0.0495 | 0.0264 |
| 0.55 | 1.66 | 0.406 | 0.357 | 0.324 | 0.187 | 0.181 | 0.109 | 0.0714 | 0.0332 |
| 0.60 | 1.95 | 0.504 | 0.51 | 0.462 | 0.273 | 0.263 | 0.19 | 0.123 | 0.0622 |
| 0.65 | 2.4 | 0.741 | 0.839 | 0.742 | 0.473 | 0.447 | 0.337 | 0.244 | 0.144 |
| 0.70 | 3.08 | 1.21 | 1.48 | 1.25 | 0.901 | 0.817 | 0.585 | 0.537 | 0.355 |
| 0.75 | 4.01 | 2.03 | 2.67 | 2.13 | 1.79 | 1.52 | 0.975 | 1.34 | 0.873 |
| 0.80 | 5.13 | 3.43 | 4.82 | 3.56 | 3.55 | 2.77 | 1.68 | 3.88 | 1.99 |
| 0.85 | 7 | 5.47 | 8.32 | 5.54 | 6.86 | 4.71 | 4.96 | 11.9 | 3.67 |

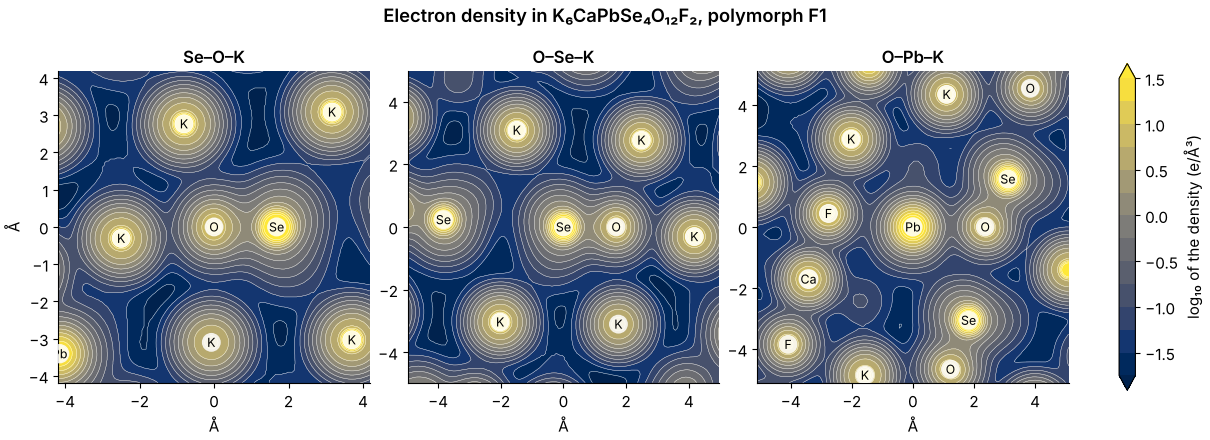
The density of all electrons in planes through Se–O–K, O–Se–K and O–Pb–K, with contours a quarter of a decade apart. Atoms within 0.35 Å of a plane are labelled.

The electron localisation function, ELF, is near 1 where electrons pair, 0.5 in a uniform gas, and near 0 between closed shells. It was found from the smooth valence orbitals on a grid of 48×54×90 points, so it is only qualitative near a nucleus, and means nothing inside the cores. These are its values along the same lines.

| Share | Se–O | Pb–O | Ca–F | Ca–O | K–F | K–O | K–Se | K–Pb | K–K |
| --- | --- | --- | --- | --- | --- | --- | --- | --- | --- |
| 0.25 | 0.61 | 0.14 | 0.86 | 0.86 | 0.87 | 0.87 | 0.84 | 0.82 | 0.84 |
| 0.30 | 0.67 | 0.20 | 0.85 | 0.85 | 0.86 | 0.86 | 0.70 | 0.62 | 0.69 |
| 0.35 | 0.71 | 0.30 | 0.76 | 0.73 | 0.78 | 0.77 | 0.30 | 0.21 | 0.35 |
| 0.40 | 0.74 | 0.34 | 0.47 | 0.41 | 0.51 | 0.49 | 0.04 | 0.03 | 0.07 |
| 0.45 | 0.76 | 0.27 | 0.15 | 0.13 | 0.16 | 0.16 | 0.02 | 0.01 | 0.01 |
| 0.50 | 0.76 | 0.17 | 0.07 | 0.07 | 0.05 | 0.04 | 0.11 | 0.02 | 0.01 |
| 0.55 | 0.77 | 0.21 | 0.14 | 0.17 | 0.06 | 0.06 | 0.61 | 0.06 | 0.01 |
| 0.60 | 0.78 | 0.43 | 0.40 | 0.46 | 0.24 | 0.25 | 0.92 | 0.15 | 0.07 |
| 0.65 | 0.78 | 0.68 | 0.69 | 0.72 | 0.57 | 0.58 | 0.97 | 0.28 | 0.38 |
| 0.70 | 0.74 | 0.82 | 0.81 | 0.82 | 0.77 | 0.77 | 0.98 | 0.40 | 0.71 |
| 0.75 | 0.67 | 0.85 | 0.84 | 0.84 | 0.83 | 0.81 | 0.98 | 0.36 | 0.84 |

| Pair | Mean ELF where the density is least |
| --- | --- |
| Se–O | 0.76 |
| Pb–O | 0.16 |
| Ca–F | 0.07 |
| Ca–O | 0.07 |
| K–F | 0.03 |
| K–O | 0.03 |
| K–Se | 0.02 |
| K–Pb | 0.01 |
| K–K | 0.00 |

Its maxima above 0.6 that lie over 0.45 Å from every nucleus mark bonding pairs, lone pairs, or the closed outer shell of an anion or a cation. One this close to a heavy atom can lie inside its core. In a void with almost no density the function is unreliable. Those over 0.5 Å beyond the nearest atom's covalent radius aren't listed. This is the highest beside each site.

| Nearest site | ELF | Fractional position | Distance (Å) | Next nearest | Its distance (Å) |
| --- | --- | --- | --- | --- | --- |
| Se6 | 0.98 | 0.417 0.574 0.133 | 0.86 | O22 | 2.20 |
| Se4 | 0.98 | 0.604 0.426 0.844 | 0.87 | O7 | 2.19 |
| Se3 | 0.98 | 0.375 0.574 0.622 | 0.88 | O5 | 2.22 |
| Se5 | 0.98 | 0.062 0.426 0.067 | 0.96 | O3 | 2.28 |
| Se1 | 0.98 | 0.958 0.574 0.911 | 0.93 | O4 | 2.25 |
| Se7 | 0.98 | 0.667 0.407 0.367 | 0.88 | O20 | 2.18 |
| Se2 | 0.98 | 0.104 0.426 0.578 | 0.81 | O2 | 2.16 |
| Se8 | 0.98 | 0.938 0.556 0.400 | 0.92 | O18 | 2.22 |
| O12 | 0.88 | 0.458 0.741 0.733 | 0.62 | Se3 | 2.01 |
| O19 | 0.88 | 0.562 0.259 0.244 | 0.62 | Se7 | 2.05 |
| O21 | 0.88 | 0.896 0.296 0.222 | 0.61 | Se7 | 2.00 |
| O14 | 0.88 | 0.375 0.278 0.144 | 0.60 | Se5 | 1.93 |
| O4 | 0.88 | 0.646 0.722 0.833 | 0.64 | Se1 | 1.99 |
| O5 | 0.88 | 0.146 0.704 0.756 | 0.62 | Se3 | 1.94 |
| K9 | 0.88 | 0.604 0.389 0.100 | 0.66 | O11 | 2.52 |
| K6 | 0.88 | 0.396 0.611 0.867 | 0.70 | O12 | 2.48 |
| K4 | 0.88 | 0.271 0.352 0.811 | 0.69 | O7 | 2.44 |
| O17 | 0.88 | 0.188 0.648 0.278 | 0.59 | Se6 | 2.00 |
| K10 | 0.88 | 0.083 0.037 0.233 | 0.71 | F3 | 2.49 |
| K3 | 0.88 | 0.979 0.944 0.744 | 0.69 | O6 | 2.49 |
| K11 | 0.88 | 0.875 0.722 0.178 | 0.68 | F4 | 2.41 |
| K2 | 0.88 | 0.729 0.278 0.611 | 0.67 | O1 | 2.39 |
| O7 | 0.88 | 0.667 0.148 0.789 | 0.61 | Se4 | 1.98 |
| O15 | 0.88 | 0.354 0.426 0.467 | 0.60 | Se2 | 1.95 |
| O11 | 0.88 | 0.708 0.593 0.033 | 0.59 | Se1 | 1.99 |
| O9 | 0.88 | 0.833 0.352 0.700 | 0.58 | Se4 | 2.00 |
| O3 | 0.88 | 0.312 0.407 0.944 | 0.63 | Se5 | 1.99 |
| K8 | 0.88 | 0.312 0.741 0.367 | 0.69 | F3 | 2.25 |
| K12 | 0.88 | 0.562 0.944 0.222 | 0.68 | O24 | 2.09 |
| O24 | 0.88 | 0.500 0.796 0.167 | 0.60 | Se6 | 2.00 |
| K5 | 0.88 | 0.458 0.056 0.756 | 0.70 | O7 | 2.12 |
| O23 | 0.88 | 0.688 0.556 0.522 | 0.64 | Se8 | 1.99 |
| K1 | 0.88 | 0.562 0.944 0.022 | 0.67 | F4 | 2.35 |
| K7 | 0.88 | 0.417 0.019 0.500 | 0.67 | O10 | 2.33 |
| O18 | 0.88 | 0.062 0.741 0.433 | 0.60 | Se8 | 1.95 |
| O16 | 0.88 | 0.750 0.741 0.300 | 0.58 | Se8 | 1.93 |
| O1 | 0.88 | 0.958 0.259 0.533 | 0.63 | Se2 | 2.02 |
| O2 | 0.88 | 0.250 0.222 0.689 | 0.65 | Se2 | 2.01 |
| O8 | 0.88 | 0.812 0.259 0.944 | 0.59 | Se4 | 1.97 |
| O22 | 0.88 | 0.229 0.741 0.033 | 0.61 | Se6 | 1.92 |
| O20 | 0.88 | 0.729 0.130 0.422 | 0.59 | Se7 | 1.97 |
| O6 | 0.88 | 0.938 0.870 0.878 | 0.60 | Se1 | 1.97 |
| O13 | 0.87 | 0.083 0.130 0.100 | 0.61 | Se5 | 1.98 |
| O10 | 0.87 | 0.271 0.833 0.544 | 0.59 | Se3 | 1.93 |
| Ca2 | 0.87 | 0.938 0.981 0.489 | 0.60 | F2 | 1.94 |
| Ca1 | 0.87 | 0.938 0.000 0.978 | 0.60 | O6 | 1.89 |
| F1 | 0.84 | 0.312 0.019 0.856 | 0.56 | K5 | 2.05 |
| F4 | 0.84 | 0.729 0.963 0.122 | 0.54 | K12 | 2.15 |
| F3 | 0.84 | 0.312 0.000 0.344 | 0.56 | K12 | 1.99 |
| F2 | 0.84 | 0.729 0.019 0.633 | 0.53 | K5 | 2.10 |

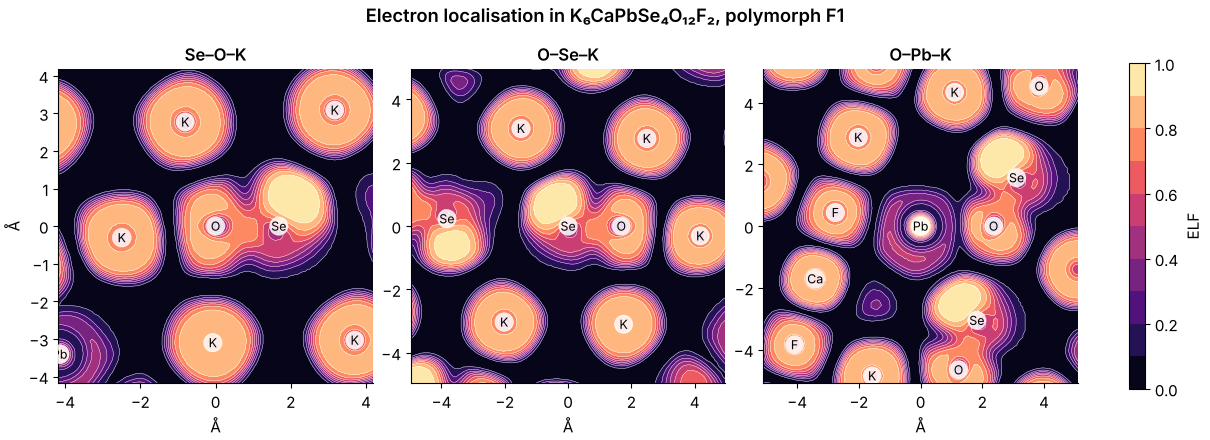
The electron localisation function of the valence electrons in planes through Se–O–K, O–Se–K and O–Pb–K. Atoms within 0.35 Å of a plane are labelled, and values inside their cores mean nothing. Any specks or ragged edges where the density is low are numerical noise.

VASP averages an electron's electrostatic energy in the smooth density over a small sphere round each nucleus. Between atoms of one element, a lower energy tends to bind the core electrons more tightly. It isn't a core level, which also feels exchange and correlation, and the true shape of the atom's own shells inside its sphere. So calculated core levels can split by more or less. These are VASP's values in eV, with the atoms in order of atomic number.

```
 average (electrostatic) potential at core
       1-120.6249       2-120.4883       3-120.4074       4-120.6965       5-120.6659
       6-120.5547       7-120.5107       8-120.6557       9-120.8546      10-120.7727
      11-120.4089      12-120.8949      13-120.5576      14-120.7127      15-120.5780
      16-120.4751      17-120.8520      18-120.6105      19-120.8861      20-120.7721
      21-120.6752      22-120.6553      23-120.5757      24-120.5253      25-118.1353
      26-118.3821      27-118.3635      28-118.1405      29 -82.4294      30 -82.4621
      31 -82.5864      32 -82.1680      33 -81.7810      34 -82.2204      35 -82.5271
      36 -82.4659      37 -82.2237      38 -82.5689      39 -82.1713      40 -81.8089
      41 -98.6683      42 -98.8568      43 -61.6924      44 -61.7097      45 -61.9106
      46 -61.7373      47 -61.6960      48 -61.7473      49 -61.9062      50 -61.6984
      51 -57.6659      52 -57.6601
```

| Site | Energy at the core (eV) | Below the element's mean (eV) | Madelung potential of the Bader charges (V) | Of the nominal charges (V) |
| --- | --- | --- | --- | --- |
| K1 | -82.429 | +0.14 | -10.07 | -14.73 |
| K2 | -82.462 | +0.18 | -6.60 | -7.24 |
| K3 | -82.586 | +0.30 | -9.53 | -13.64 |
| K4 | -82.168 | -0.12 | -7.90 | -9.94 |
| K5 | -81.781 | -0.50 | -10.96 | -16.64 |
| K6 | -82.220 | -0.06 | -7.95 | -9.91 |
| K7 | -82.527 | +0.24 | -8.93 | -12.32 |
| K8 | -82.466 | +0.18 | -6.70 | -7.44 |
| K9 | -82.224 | -0.06 | -8.03 | -10.07 |
| K10 | -82.569 | +0.28 | -9.62 | -13.82 |
| K11 | -82.171 | -0.11 | -7.90 | -9.94 |
| K12 | -81.809 | -0.48 | -10.96 | -16.64 |
| Ca1 | -98.668 | -0.09 | -18.74 | -27.05 |
| Ca2 | -98.857 | +0.09 | -17.29 | -24.06 |
| Pb1 | -57.666 | 0.00 | -12.30 | -17.14 |
| Pb2 | -57.660 | 0.00 | -12.29 | -17.13 |
| Se1 | -61.692 | -0.07 | -21.86 | -41.31 |
| Se2 | -61.710 | -0.05 | -20.16 | -37.83 |
| Se3 | -61.911 | +0.15 | -20.86 | -39.66 |
| Se4 | -61.737 | -0.02 | -22.32 | -42.19 |
| Se5 | -61.696 | -0.07 | -21.90 | -41.38 |
| Se6 | -61.747 | -0.01 | -22.31 | -42.23 |
| Se7 | -61.906 | +0.14 | -20.85 | -39.68 |
| Se8 | -61.698 | -0.06 | -20.21 | -37.89 |
| O1 | -120.625 | -0.02 | +14.55 | +25.66 |
| O2 | -120.488 | -0.15 | +12.90 | +23.14 |
| O3 | -120.407 | -0.23 | +13.32 | +24.72 |
| O4 | -120.697 | +0.05 | +12.24 | +22.34 |
| O5 | -120.666 | +0.02 | +13.83 | +25.98 |
| O6 | -120.555 | -0.09 | +12.38 | +20.83 |
| O7 | -120.511 | -0.13 | +11.90 | +20.85 |
| O8 | -120.656 | +0.01 | +12.98 | +22.38 |
| O9 | -120.855 | +0.21 | +13.73 | +25.43 |
| O10 | -120.773 | +0.13 | +13.60 | +23.44 |
| O11 | -120.409 | -0.23 | +13.34 | +24.77 |
| O12 | -120.895 | +0.25 | +12.55 | +22.96 |
| O13 | -120.558 | -0.08 | +12.40 | +20.85 |
| O14 | -120.713 | +0.07 | +12.10 | +22.01 |
| O15 | -120.578 | -0.06 | +14.86 | +28.12 |
| O16 | -120.475 | -0.17 | +12.90 | +23.18 |
| O17 | -120.852 | +0.21 | +13.67 | +25.32 |
| O18 | -120.611 | -0.03 | +14.44 | +25.41 |
| O19 | -120.886 | +0.24 | +12.60 | +23.14 |
| O20 | -120.772 | +0.13 | +13.46 | +23.21 |
| O21 | -120.675 | +0.03 | +13.79 | +25.93 |
| O22 | -120.655 | +0.01 | +13.03 | +22.47 |
| O23 | -120.576 | -0.07 | +14.86 | +28.10 |
| O24 | -120.525 | -0.12 | +11.79 | +20.64 |
| F1 | -118.135 | -0.12 | +6.93 | +4.93 |
| F2 | -118.382 | +0.13 | +7.95 | +7.20 |
| F3 | -118.364 | +0.11 | +7.88 | +7.07 |
| F4 | -118.141 | -0.11 | +6.91 | +4.89 |

The Madelung potentials are Ewald sums over point charges at the other nuclei. A higher one binds electrons more tightly, but it leaves out the atom's own charge and the shapes of its neighbours, so it need not follow small shifts. Their energy, E = ½ Σ qV, is -8.79 eV per atom with the Bader charges and -26.61 with the nominal ones.

## Elastic constants of K6CaPbSe4O12F2, polymorph F1

The elastic tensor says how hard the crystal is to deform in each way, and so whether it is mechanically stable, how stiff a polycrystal or a film of it would be, and how fast sound travels in it. It is found here by straining the cell a little, relaxing the atoms and reading the stress.

This polymorph has several orderings, and the values are for one of them: F1-3, 52 atoms in P1, standing for 70% of the weight at 300 K.

### The set-up

The calculations are in VASP, with the projector augmented-wave method, plane waves up to 600 eV and r²SCAN+rVV10. The cell has 52 atoms, and its k-mesh is 3×2×2, centred on Γ. There is no spin polarisation or spin–orbit coupling. Every distorted cell keeps that mesh and the same Fourier grids, of which the finer is 108×128×216, so that the errors of the grids cancel between cells. VASP calculates one fixed geometry at a time, which is called a point, and a quasi-Newton optimiser outside it moves the atoms between points, with a first guess at the curvatures that it corrects as it goes. The first point of a run starts from rough orbitals in PBE.

These settings move the minimum a little, so the cell was relaxed again, from where an earlier relaxation had ended, and then the atoms alone. The points' volumes were 881.36, 864.16, 882.26, 881.85, 881.83, 881.75, 881.75, 881.75, 881.75, 881.75, 881.75 and 881.75 Å³. The second is a deliberate change, which tests the stress against the energy. A soft crystal's stress depends strongly on where its atoms sit, so the limit on forces is 3 meV/Å, or 6 after eight points. A relaxation that never meets its limits ends by calculating its best geometry again. VASP's input for the last of these points was:

```
ENCUT = 600
PREC = Normal
LASPH = True
GGA_COMPAT = False
LMAXMIX = 6
LREAL = False
ISIF = 2
ALGO = Normal
EDIFF = 2.6e-06
NELM = 100
NELMIN = 14
NBANDS = 237
ISMEAR = 0
SIGMA = 0.03
NGXF = 108
NGYF = 128
NGZF = 216
NGX = 48
NGY = 54
NGZ = 96
AMIX = 0.4
AMIX_MAG = 0.6
BMIX_MAG = 0.3
AMIN = 0.1
METAGGA = R2SCAN
LUSE_VDW = True
IVDW_NL = 2
BPARAM = 11.95
CPARAM = 0.0093
```

At the first point the electrons settled in these cycles, whose columns are the step, the energy in eV, its change, the change of the band energy, the number of evaluations, and the residuals of the orbitals and of the density:

```
DAV:   1    -0.592107623833E+03   -0.59211E+03   -0.76679E+00  5390   0.152E+01    0.247E+00
DAV:   2    -0.592108963252E+03   -0.13394E-02   -0.77463E-01  6460   0.401E+00    0.225E+00
DAV:   3    -0.592105205614E+03    0.37576E-02   -0.58771E-02  6910   0.117E+00    0.186E+00
DAV:   4    -0.592100432755E+03    0.47729E-02   -0.13087E-02  6730   0.607E-01    0.575E-01
DAV:   5    -0.592099797559E+03    0.63520E-03   -0.10848E-02  6780   0.380E-01    0.339E-01
DAV:   6    -0.592099888293E+03   -0.90734E-04   -0.19268E-03  6440   0.206E-01    0.166E-01
DAV:   7    -0.592099852488E+03    0.35805E-04   -0.22707E-04  6720   0.106E-01    0.733E-02
DAV:   8    -0.592099853056E+03   -0.56789E-06   -0.10156E-04  6250   0.539E-02    0.288E-02
DAV:   9    -0.592099853207E+03   -0.15185E-06   -0.38779E-05  6060   0.276E-02    0.254E-02
DAV:  10    -0.592099847346E+03    0.58612E-05   -0.93937E-06  4110   0.231E-02    0.105E-02
DAV:  11    -0.592099844262E+03    0.30840E-05   -0.69092E-06  3470   0.124E-02    0.357E-03
DAV:  12    -0.592099843761E+03    0.50098E-06   -0.23256E-06  2970   0.114E-02
```

For each point the next listing has VASP's last cycle, its energy in eV and its stress, and then the largest force. The stress is in kbar, in the order xx, yy, zz, xy, yz, zx, and is positive in compression. Below, stresses are multiplied by −0.1, to be in GPa and positive in tension, and are put in the order xx, yy, zz, yz, xz, xy.

```
point 1
DAV:  12    -0.592099843761E+03    0.50098E-06   -0.23256E-06  2970   0.114E-02
   1 F= -.59209984E+03 E0= -.59209984E+03  d E =-.190856E-96
  in kB      -0.93176    -1.19391    -0.81552     0.03521     0.02984     0.05701
  largest force 39.0 meV/Å
point 2
DAV:  12    -0.592055569579E+03   -0.64111E-06   -0.58376E-06  3270   0.109E-02
   1 F= -.59205557E+03 E0= -.59205557E+03  d E =-.159147E-99
  in kB       6.33235     6.39568     6.42274    -0.01342    -0.09927     0.01410
  largest force 48.8 meV/Å
point 3
DAV:  12    -0.592098090898E+03   -0.75646E-06   -0.16328E-05  4730   0.145E-02
   1 F= -.59209809E+03 E0= -.59209809E+03  d E =-.271599E-72
  in kB      -2.04977    -2.03760    -2.30830     0.04556     0.21072     0.11352
  largest force 101.2 meV/Å
point 4
DAV:  10    -0.592103158135E+03   -0.10917E-05   -0.17080E-05  5000   0.158E-02
   1 F= -.59210316E+03 E0= -.59210316E+03  d E =-.424282E-70
  in kB      -1.33382    -1.36446    -1.29679     0.02121    -0.01849     0.07916
  largest force 24.1 meV/Å
point 5
DAV:  10    -0.592102033740E+03   -0.75019E-06   -0.64910E-06  3600   0.131E-02
   1 F= -.59210203E+03 E0= -.59210203E+03  d E =-.706264E-71
  in kB      -1.40712    -1.39622    -1.53351     0.03110     0.05112    -0.00680
  largest force 28.2 meV/Å
point 6
DAV:  10    -0.592103438197E+03   -0.37710E-06   -0.64845E-06  3250   0.135E-02
   1 F= -.59210344E+03 E0= -.59210344E+03  d E =-.249473E-68
  in kB      -1.36245    -1.37964    -1.37820     0.02780     0.01713     0.00320
  largest force 7.2 meV/Å
point 7
DAV:   5    -0.592103438436E+03   -0.37737E-07   -0.30556E-07  2490   0.341E-03
   1 F= -.59210344E+03 E0= -.59210344E+03  d E =-.109192E-67
  in kB      -1.37198    -1.38767    -1.38784     0.02884     0.01700     0.00179
  largest force 4.9 meV/Å
point 8
DAV:   9    -0.592103146066E+03   -0.44765E-06   -0.48520E-06  3230   0.134E-02
   1 F= -.59210315E+03 E0= -.59210315E+03  d E =-.341032E-67
  in kB      -1.40170    -1.30045    -1.27481     0.10941     0.04757     0.05909
  largest force 15.5 meV/Å
point 9
DAV:   8    -0.592103527928E+03    0.24161E-05   -0.85098E-06  3630   0.141E-02
   1 F= -.59210353E+03 E0= -.59210353E+03  d E =-.103774E-66
  in kB      -1.38045    -1.38268    -1.40719     0.06192     0.04549     0.02049
  largest force 5.2 meV/Å
point 10
DAV:   9    -0.592103542018E+03    0.55959E-06   -0.70326E-06  3140   0.145E-02
   1 F= -.59210354E+03 E0= -.59210354E+03  d E =-.173889E-67
  in kB      -1.43592    -1.37024    -1.37945     0.10438     0.09217     0.04257
  largest force 6.6 meV/Å
point 11
DAV:  14    -0.592103553270E+03   -0.15414E-07   -0.13857E-07  2310   0.232E-03
   1 F= -.59210355E+03 E0= -.59210355E+03  d E =-.801222E-66
  in kB      -1.39958    -1.38860    -1.38377     0.06508     0.06636     0.03693
  largest force 1.7 meV/Å
point 12
DAV:  14    -0.592103553305E+03    0.19281E-09   -0.48164E-09  2160   0.331E-04
   1 F= -.59210355E+03 E0= -.59210355E+03  d E =-.217877E-65
  in kB      -1.40004    -1.38990    -1.38451     0.06506     0.06638     0.03660
  largest force 2.0 meV/Å
```

The last point's cell, and its atoms' positions in Å and forces in eV/Å, follow. The atoms are in the order 24 O, 4 F, 12 K, 2 Ca, 8 Se and 2 Pb.

```
  volume of cell :      881.75
      direct lattice vectors                 reciprocal lattice vectors
     7.346300551  0.000218768  0.005580551     0.136136313 -0.036698504 -0.016170734
     2.271206525  8.424516257  0.001641011     0.000013977  0.118701900 -0.023052895
     2.438481793  2.767027478 14.249208174    -0.000053318  0.000000702  0.070188326

 POSITION                                       TOTAL-FORCE (eV/Angst)
 -----------------------------------------------------------------------------------
      2.58767      3.17972      7.82250         0.000468      0.000741      0.000005
      4.66142      3.80223      9.39345         0.000005      0.000586     -0.000429
      5.86279      5.73467     14.05960         0.000712     -0.000463      0.000838
      8.75922      8.64267     11.70326         0.000794      0.000073     -0.000624
      4.61914      7.48694     10.69637         0.001562     -0.001002      0.000348
     10.85167      9.25316     13.25672        -0.000654      0.000395      0.000414
      6.95718      3.50156     11.62065         0.000911      0.001173      0.000878
      8.69251      4.93570     12.98790        -0.000203      0.000398     -0.001149
      8.77795      4.96601     10.36943        -0.000806     -0.000140     -0.000133
      4.71978      7.61570      8.07965        -0.000473     -0.000936      0.000981
      6.37278      5.19428      0.00595        -0.000785     -0.000020     -0.000733
      6.50914      8.91507      9.50791        -0.001369      0.000372     -0.000508
      0.93519      2.47113      0.44943         0.000057      0.000126     -0.000431
      2.85642      1.77934      2.11371        -0.000650     -0.000225      0.000595
      4.61929      4.51640      6.85079         0.000086      0.000478      0.000402
      8.17632      8.06643      4.78853         0.000303     -0.001557     -0.001123
      3.44128      6.07620      3.68969        -0.000223      0.000485      0.000195
     10.00847      7.15086      6.44890        -0.000123      0.000458     -0.000473
      5.23031      2.68869      4.08040         0.000240     -0.000520      0.000537
      7.35679      3.00704      5.64792        -0.000038      0.000407     -0.000100
      7.50858      3.69210      3.10724        -0.000091     -0.000677      0.000614
      3.66421      6.80090      1.16321        -0.000234     -0.000765     -0.000090
      7.48766      6.73682      6.98100         0.000037      0.000686      0.000713
      5.75911      7.06192      2.77629        -0.000003      0.000185     -0.000276
      4.11738      2.37466     12.17766        -0.000192      0.000220      0.000065
      9.29983     10.09750      8.90282         0.000010     -0.000027     -0.000305
      5.14794      9.33005      5.09074         0.000454     -0.000219      0.000470
      5.81680      0.39441      1.73863        -0.001386      0.000236     -0.000906
      8.44745     11.01822     14.17297         0.000010     -0.000024     -0.000047
      7.22695      4.23785      8.13817         0.000656      0.000380      0.000079
      4.17925     10.43160     10.51584        -0.000505     -0.000037      0.000843
      4.00037      5.07280     11.87249         0.000545      0.000396      0.000125
      6.19374      8.23494     12.92821        -0.000766      0.000144      0.000593
      4.90880      1.46854      6.93917         0.000749     -0.000185     -0.000187
      0.69037      0.66666      3.36802        -0.000500     -0.000044      0.000370
      8.29876      6.14760      2.03389        -0.000884     -0.000120      0.000308
      2.51859      2.83351     14.03647        -0.000160     -0.000082      0.000229
      3.47471      9.64167      6.97474         0.000993      0.000201      0.000576
      9.39689      7.39413      9.21300         0.000433     -0.000238     -0.000503
      2.68490      3.59288      4.77471         0.000176     -0.000099     -0.000669
      7.85432     10.44069     10.55146         0.000131      0.000094      0.000265
      6.63318      9.08899      3.42933         0.000656     -0.000399     -0.000179
      9.82862      7.98496     12.84691        -0.000441      0.000388     -0.000033
      3.59095      4.46091      8.24887        -0.000097     -0.000252      0.000131
      5.74254      7.40155      9.43478         0.000091      0.000939     -0.001043
      7.65599      5.05053     11.63290        -0.000014     -0.001356      0.000392
      2.37472      3.07794      1.13656         0.000015     -0.000271      0.000184
      4.51403      5.97260      2.36261        -0.000069     -0.000370      0.000187
      6.46408      3.79954      4.45868         0.000181     -0.000492     -0.000919
      8.56741      6.67237      5.67354        -0.000001      0.000330     -0.000604
      4.95325      6.65987      5.89136        -0.000541      0.000591     -0.001616
      6.00334      3.05960      0.95823         0.000936      0.000037      0.001741
 -----------------------------------------------------------------------------------
    total drift:                               -0.001516      0.001010      0.005369
```

This is the unstrained structure of polymorph F1. Reduced by its symmetry, with the conventional cell in Å and degrees and one atom of each site, it is:

```
P1; a 7.346, b 8.725, c 14.719, α 77.0, β 80.4, γ 74.9
K 0.516 0.981 0.994
K 0.697 0.316 0.571
K 0.016 0.996 0.738
K 0.166 0.329 0.833
K 0.332 0.680 0.907
K 0.502 0.014 0.487
K 0.015 0.002 0.236
K 0.871 0.683 0.142
K 0.012 0.013 0.985
K 0.006 0.984 0.489
K 0.859 0.665 0.646
K 0.156 0.316 0.335
Ca 0.515 0.996 0.740
Ca 0.514 0.000 0.240
Pb 0.335 0.655 0.413
Pb 0.689 0.341 0.067
Se 0.837 0.652 0.901
Se 0.192 0.339 0.579
Se 0.358 0.661 0.662
Se 0.669 0.331 0.816
Se 0.192 0.339 0.080
Se 0.357 0.655 0.166
Se 0.668 0.348 0.313
Se 0.830 0.661 0.398
O 0.109 0.197 0.549
O 0.343 0.235 0.659
O 0.360 0.357 0.987
O 0.686 0.756 0.821
O 0.181 0.642 0.751
O 0.923 0.793 0.930
O 0.631 0.148 0.815
O 0.792 0.287 0.911
O 0.845 0.351 0.727
O 0.232 0.718 0.567
O 0.677 0.617 0.000
O 0.405 0.839 0.667
O 0.029 0.283 0.031
O 0.289 0.163 0.148
O 0.352 0.378 0.481
O 0.740 0.847 0.336
O 0.186 0.636 0.259
O 0.996 0.700 0.452
O 0.547 0.225 0.286
O 0.800 0.227 0.396
O 0.836 0.367 0.218
O 0.230 0.781 0.081
O 0.659 0.639 0.490
O 0.480 0.774 0.195
F 0.276 0.001 0.855
F 0.752 0.993 0.624
F 0.276 0.990 0.357
F 0.749 0.007 0.122
K has 6 to 9 O/F at 2.49–3.28 Å; Ca has 6 O/F at 2.22–2.32 Å; Pb has 5 O at 2.37–2.82 Å; Se has 3 O at 1.68–1.74 Å.
```

Tensors and directions refer to the frame that has x along a and y in the plane of a and b. In it the conventional cell's vectors, in Å, are:

```
a = 7.3463 0.0002 0.0056
b = 2.2712 8.4245 0.0016
c = 2.4385 2.7670 14.2492
```

### The strained cells

Hooke's law in Voigt's notation is σ = C ε, where the indices 1 to 6 stand for xx, yy, zz, yz, xz and xy, and a shear is the engineering strain, twice the tensor's entry. The symmetry of this cell leaves 21 independent constants. Each strain gives six stresses, and 6 strains fix them all. Each is taken with both signs, and half the difference of the two stresses is used, which cancels the stress at rest and the term of second order. In each run the first point has the atoms carried along by the strain, and the later ones relax them at a fixed cell. The last geometry is calculated again, from its own orbitals, since the stress settles later than the energy. The forces' change between such repeats is their noise, and can take them a little over the limit.

Strain 1 is ε₁ = 1%.

```
point 1
DAV:  11    -0.592064317961E+03    0.24960E-05   -0.66899E-06  3450   0.125E-02
   1 F= -.59206432E+03 E0= -.59206432E+03  d E =-.113077E-85
  in kB     -15.61938    -6.28796    -8.15462    -1.46326     0.07857     0.02388
  largest force 306.8 meV/Å
point 2
DAV:  11    -0.592084394815E+03   -0.32733E-06   -0.21155E-06  3120   0.123E-02
   1 F= -.59208439E+03 E0= -.59208439E+03  d E =-.419505E-68
  in kB      -7.70971    -3.99507    -4.04307    -0.03765     0.03935     0.57455
  largest force 44.5 meV/Å
point 3
DAV:  10    -0.592084204946E+03   -0.10203E-05   -0.11467E-05  4590   0.141E-02
   1 F= -.59208420E+03 E0= -.59208420E+03  d E =-.227774E-66
  in kB      -7.52206    -3.13948    -3.35091    -0.00926    -0.02657    -0.11035
  largest force 47.6 meV/Å
point 4
DAV:   9    -0.592085390352E+03   -0.30412E-06   -0.15099E-05  4960   0.210E-02
   1 F= -.59208539E+03 E0= -.59208539E+03  d E =-.112284E-62
  in kB      -7.93505    -3.76907    -3.83618    -0.03880     0.03881     0.37032
  largest force 7.7 meV/Å
point 5
DAV:  14    -0.592085536990E+03   -0.44620E-07   -0.35084E-07  2520   0.365E-03
   1 F= -.59208554E+03 E0= -.59208554E+03  d E =-.293280E-61
  in kB      -8.06219    -3.69149    -3.90074    -0.02651     0.10494     0.19619
  largest force 8.5 meV/Å
point 6
DAV:  14    -0.592085590264E+03   -0.19045E-07   -0.22479E-07  2400   0.286E-03
   1 F= -.59208559E+03 E0= -.59208559E+03  d E =-.101885E-60
  in kB      -8.08238    -3.71173    -3.95660    -0.01882     0.15239     0.11366
  largest force 13.9 meV/Å
point 7
DAV:  14    -0.592085684583E+03   -0.32058E-07   -0.26087E-07  2540   0.313E-03
   1 F= -.59208568E+03 E0= -.59208568E+03  d E =-.479926E-61
  in kB      -8.09528    -3.76227    -3.98592     0.00540     0.17837     0.11621
  largest force 14.9 meV/Å
point 8
DAV:  14    -0.592084621553E+03   -0.69944E-07   -0.75873E-07  2660   0.567E-03
   1 F= -.59208462E+03 E0= -.59208462E+03  d E =-.284865E-63
  in kB      -8.36749    -4.07658    -4.32511     0.07251     0.39658     0.04046
  largest force 91.6 meV/Å
point 9
DAV:  14    -0.592085849499E+03   -0.73345E-07   -0.34482E-07  2640   0.381E-03
   1 F= -.59208585E+03 E0= -.59208585E+03  d E =-.767411E-60
  in kB      -7.99492    -3.71717    -3.91495     0.03466     0.17443     0.22495
  largest force 7.5 meV/Å
point 10
DAV:  14    -0.592085915570E+03   -0.17310E-07   -0.17527E-07  2390   0.257E-03
   1 F= -.59208592E+03 E0= -.59208592E+03  d E =-.337114E-58
  in kB      -7.98080    -3.73818    -3.92312     0.05613     0.19748     0.29070
  largest force 11.3 meV/Å
point 11
DAV:  14    -0.592085936572E+03   -0.73742E-08   -0.12420E-07  2160   0.182E-03
   1 F= -.59208594E+03 E0= -.59208594E+03  d E =-.128584E-57
  in kB      -7.98467    -3.74221    -3.93139     0.05693     0.18805     0.26861
  largest force 3.9 meV/Å
point 12
DAV:  14    -0.592085936610E+03   -0.53114E-09   -0.54105E-09  2160   0.422E-04
   1 F= -.59208594E+03 E0= -.59208594E+03  d E =-.270291E-57
  in kB      -7.98473    -3.74275    -3.93142     0.05708     0.18814     0.26857
  largest force 3.9 meV/Å
```

The last point's cell, positions and forces are:

```
  volume of cell :      890.57
      direct lattice vectors                 reciprocal lattice vectors
     7.419763600  0.000218800  0.005580600     0.134788428 -0.036698504 -0.016170733
     2.293918600  8.424516300  0.001641000     0.000013838  0.118701899 -0.023052895
     2.462866600  2.767027500 14.249208200    -0.000052791  0.000000702  0.070188326

 POSITION                                       TOTAL-FORCE (eV/Angst)
 -----------------------------------------------------------------------------------
      2.61292      3.20723      7.82358         0.000151      0.000666      0.000092
      4.70379      3.81186      9.38341         0.000242     -0.000063     -0.000648
      5.91668      5.71873     14.07561        -0.000559      0.000307      0.000235
      8.84537      8.66453     11.70146         0.000147      0.000247     -0.000173
      4.67856      7.49871     10.70439         0.000503     -0.000525     -0.000739
     10.94104      9.26566     13.25718         0.000096     -0.000045     -0.000375
      7.00837      3.52951     11.59131         0.000639      0.001574      0.000103
      8.77671      4.89578     12.99204        -0.001135      0.000404     -0.001689
      8.86366      4.97971     10.37270        -0.000184     -0.000775     -0.000057
      4.76978      7.60676      8.08571         0.002653      0.000563      0.002107
      8.89927      7.96016     14.24705        -0.000160      0.000070      0.000134
      6.55110      8.93977      9.50159        -0.002172     -0.002330      0.000795
      0.95041      2.47803      0.44558         0.001094      0.000719      0.000483
      2.85888      1.76676      2.12741        -0.000122      0.000056     -0.000632
      4.65170      4.52528      6.84039        -0.000289      0.000116     -0.000399
      8.23620      7.98511      4.72087         0.000953     -0.002065      0.001193
      3.50527      6.05903      3.70934         0.000677     -0.000067      0.000408
     10.12439      7.21967      6.40306        -0.002107     -0.001292     -0.001414
      5.28669      2.66813      4.08288         0.000591      0.000061      0.000196
      7.41579      2.96967      5.64954        -0.000600      0.000291      0.000002
      7.56889      3.67444      3.11257         0.000098     -0.000331      0.000809
      3.67949      6.77166      1.17529        -0.000188     -0.000652      0.000614
      7.61296      6.76270      6.99483         0.000175      0.000175     -0.000004
      5.79868      7.05965      2.75587        -0.000148     -0.000263      0.000007
      4.16466      2.37901     12.18098        -0.000170      0.000219     -0.000467
      9.38315     10.10261      8.90177        -0.000120      0.000506     -0.000405
      5.21602      9.32162      5.10006         0.000168     -0.000133      0.000313
      5.86222      0.40053      1.72984        -0.000034      0.000206      0.000339
      8.54630     11.02963     14.15760         0.000505      0.000068     -0.000085
      7.29191      4.25031      8.14086        -0.000382     -0.000341      0.000117
      4.21215     10.44887     10.53391        -0.000108      0.000418     -0.000463
      4.03848      5.07916     11.87580        -0.000098     -0.000283     -0.000404
      6.25585      8.23186     12.93664        -0.000081      0.000136     -0.000185
      4.98310      1.45532      6.93086         0.001166      0.001033     -0.000484
      2.98035      9.07789      3.40222         0.000027     -0.000381      0.001409
      8.36749      6.14873      2.05198         0.000010      0.000030      0.000558
      2.56118      2.82150     14.05462         0.000118      0.000334      0.000233
      3.54749      9.66324      7.00593        -0.000204     -0.000463     -0.000072
      9.50343      7.40258      9.20610         0.000212     -0.000289     -0.000390
      2.71655      3.57766      4.77346         0.000079     -0.000088      0.000546
      7.92297     10.45176     10.54424         0.000084      0.000681     -0.000396
      6.68989      9.07687      3.41938         0.000241     -0.000329      0.000446
      9.91676      7.99974     12.84013         0.000080      0.000166      0.000368
      3.63169      4.47683      8.24486        -0.000699     -0.000379      0.000375
      5.79967      7.41703      9.43997        -0.001621      0.002308     -0.002728
      7.74323      5.06112     11.63792         0.000188     -0.001856      0.000483
      2.39496      3.06856      1.14416        -0.001227     -0.001054     -0.000619
      4.55783      5.95858      2.36384        -0.000158      0.000168     -0.000217
      6.52493      3.77451      4.46545         0.000389     -0.000112     -0.000223
      8.67959      6.65897      5.68161         0.001744      0.002664      0.000336
      4.99428      6.66848      5.88129        -0.000762     -0.000397      0.000343
      6.08408      3.05216      0.95494         0.000301      0.000328      0.000224
 -----------------------------------------------------------------------------------
    total drift:                                0.000609      0.000443      0.006376
```

Strain 1 reversed is ε₁ = −1%.

```
point 1
DAV:  11    -0.592062597670E+03    0.22399E-05   -0.73744E-06  3560   0.118E-02
   1 F= -.59206260E+03 E0= -.59206260E+03  d E =-.133153-111
  in kB      13.61648     3.72695     5.86328     1.69274     0.08880     0.05245
  largest force 331.5 meV/Å
point 2
DAV:  11    -0.592081622764E+03    0.27620E-06   -0.16194E-06  3050   0.101E-02
   1 F= -.59208162E+03 E0= -.59208162E+03  d E =-.125921E-85
  in kB       5.53119     1.18349     1.18393     0.38054     0.48585    -0.80328
  largest force 44.2 meV/Å
point 3
DAV:  10    -0.592080973944E+03    0.58724E-07   -0.11837E-05  4340   0.148E-02
   1 F= -.59208097E+03 E0= -.59208097E+03  d E =-.826189E-80
  in kB       5.64847     0.86969     0.95109     0.12363     0.07248     0.24236
  largest force 45.2 meV/Å
point 4
DAV:   9    -0.592083147334E+03    0.13908E-05   -0.23939E-05  5190   0.249E-02
   1 F= -.59208315E+03 E0= -.59208315E+03  d E =-.204107E-81
  in kB       5.94522     1.29311     1.29598     0.29355     0.22670    -0.34983
  largest force 7.7 meV/Å
point 5
DAV:  14    -0.592083167919E+03   -0.28729E-07   -0.19958E-07  2500   0.270E-03
   1 F= -.59208317E+03 E0= -.59208317E+03  d E =-.552268E-80
  in kB       6.09494     1.19771     1.25945     0.31237     0.21780    -0.15832
  largest force 8.6 meV/Å
point 6
DAV:  14    -0.592083360283E+03   -0.23520E-07   -0.13065E-07  2400   0.227E-03
   1 F= -.59208336E+03 E0= -.59208336E+03  d E =-.156587E-78
  in kB       6.06097     1.18289     1.28981     0.36037     0.21104    -0.14454
  largest force 3.5 meV/Å
point 7
DAV:  14    -0.592083355441E+03   -0.12711E-07   -0.15263E-07  2400   0.240E-03
   1 F= -.59208336E+03 E0= -.59208336E+03  d E =-.222661E-79
  in kB       6.00890     1.20054     1.30458     0.34183     0.25386    -0.21217
  largest force 4.4 meV/Å
point 8
DAV:  14    -0.592083404100E+03   -0.18401E-07   -0.15280E-07  2260   0.202E-03
   1 F= -.59208340E+03 E0= -.59208340E+03  d E =-.949894E-79
  in kB       6.01238     1.17968     1.26459     0.33524     0.23986    -0.21064
  largest force 2.1 meV/Å
point 9
DAV:  14    -0.592083404149E+03   -0.69849E-09   -0.64876E-09  2160   0.372E-04
   1 F= -.59208340E+03 E0= -.59208340E+03  d E =-.160813E-78
  in kB       6.01263     1.17935     1.26563     0.33537     0.23960    -0.21101
  largest force 2.2 meV/Å
```

The last point's cell, positions and forces are:

```
  volume of cell :      872.93
      direct lattice vectors                 reciprocal lattice vectors
     7.272837600  0.000218800  0.005580600     0.137511426 -0.036698503 -0.016170734
     2.248494400  8.424516300  0.001641000     0.000014118  0.118701899 -0.023052895
     2.414097000  2.767027500 14.249208200    -0.000053857  0.000000702  0.070188326

 POSITION                                       TOTAL-FORCE (eV/Angst)
 -----------------------------------------------------------------------------------
      2.56647      3.16904      7.83296        -0.000639      0.000401      0.000357
      4.63177      3.82162      9.40123        -0.000464     -0.000360      0.000238
      5.81867      5.75012     14.05788         0.000787     -0.000068      0.000449
      8.65612      8.62213     11.69350         0.000017      0.000502      0.000816
      4.57322      7.48891     10.69832        -0.000817      0.000203     -0.000434
     10.73534      9.26454     13.24853         0.000342     -0.001360     -0.000359
      6.89707      3.48729     11.64099         0.000121     -0.000750      0.000236
      8.60583      4.96562     12.98653         0.001139     -0.000101     -0.000347
      8.69429      4.96281     10.37041        -0.000741      0.001159     -0.000126
      4.66822      7.58640      8.08219         0.000170     -0.000097      0.000233
      8.70838      7.96458     14.25334         0.000426      0.000042      0.000190
      6.43621      8.93197      9.48716        -0.000157      0.000344      0.000052
      0.92245      2.48030      0.43948         0.000387     -0.000462     -0.000730
      2.83496      1.77241      2.09796        -0.000337      0.000122      0.000081
      4.58434      4.51178      6.85064         0.000489     -0.000402      0.000011
      8.09326      8.07584      4.80726        -0.000301      0.000483      0.000179
      3.38471      6.07250      3.68318        -0.000496      0.000092     -0.000571
      9.91180      7.13441      6.45933        -0.000254      0.000629      0.000002
      5.17747      2.68804      4.07771        -0.000448     -0.000070      0.000488
      7.29075      3.00938      5.65585         0.000543     -0.000291     -0.000127
      7.45696      3.69337      3.11516        -0.000073     -0.000279      0.000006
      3.61732      6.80124      1.15879        -0.000238     -0.000356     -0.000234
      7.39921      6.72479      6.98451        -0.000310     -0.000282      0.000169
      5.70311      7.06001      2.77879        -0.000213      0.000440     -0.000318
      4.06860      2.37697     12.17548        -0.000061     -0.000043      0.000215
      9.21634     10.09673      8.90496         0.000107     -0.000174      0.000142
      5.08959      9.33274      5.08819         0.000346     -0.000057      0.000269
      5.76316      0.39125      1.73910        -0.000161      0.000080     -0.000384
      8.35472     11.00840     14.17981         0.000200      0.000224     -0.000275
      7.16646      4.23320      8.13865         0.000101     -0.000158      0.000072
      4.13880     10.43136     10.51556         0.000005      0.000127      0.000241
      3.96564      5.07733     11.87129         0.000311     -0.000153     -0.000063
      6.12117      8.24182     12.92937        -0.000216      0.000229      0.000034
      4.86992      1.48296      6.93182         0.000253     -0.000245      0.000245
      0.68372      0.66669      3.36597         0.000076     -0.000172      0.000025
      8.21515      6.14449      2.02656        -0.000051      0.000198      0.000151
      2.48426      2.84649     14.02969         0.000056     -0.000147      0.000100
      3.44395      9.62817      6.97744         0.000050     -0.000200      0.000214
      9.30000      7.38980      9.21401        -0.000130      0.000291      0.000040
      2.65775      3.59499      4.77828         0.000004      0.000069     -0.000069
      7.77695     10.44091     10.55148        -0.000039     -0.000019     -0.000030
      6.56770      9.08762      3.43019         0.000057      0.000002     -0.000032
      9.72740      7.98263     12.84605        -0.001581      0.001126     -0.000960
      3.55711      4.46258      8.24993         0.000785      0.000204     -0.000050
      5.69629      7.40462      9.43652         0.000410      0.000266      0.000157
      7.56912      5.04783     11.63065        -0.000257      0.000023     -0.000047
      2.35459      3.08236      1.13690        -0.000246     -0.000456      0.000040
      4.46086      5.97016      2.36066         0.000718     -0.000028      0.000807
      6.40661      3.80145      4.46011        -0.000131      0.000040     -0.000214
      8.47663      6.66864      5.67348         0.000684     -0.000210     -0.000650
      4.92046      6.65308      5.89152        -0.000159     -0.000129     -0.000106
      5.92323      3.06478      0.95708        -0.000066     -0.000224     -0.000132
 -----------------------------------------------------------------------------------
    total drift:                               -0.003108      0.002006      0.008061
```

Strain 2 is ε₂ = 1%.

```
point 1
DAV:  12    -0.592069733652E+03    0.82877E-06   -0.25779E-06  3000   0.116E-02
   1 F= -.59206973E+03 E0= -.59206973E+03  d E =-.463197-125
  in kB      -6.23771   -13.46613    -5.51240    -1.52479     0.83120    -0.89522
  largest force 421.4 meV/Å
point 2
DAV:  10    -0.592087950537E+03   -0.21279E-07   -0.24181E-05  4920   0.186E-02
   1 F= -.59208795E+03 E0= -.59208795E+03  d E =-.288110E-70
  in kB      -3.96851    -5.87048    -3.92492    -0.18227     0.35610    -0.25032
  largest force 25.9 meV/Å
point 3
DAV:  11    -0.592087165742E+03    0.11752E-05   -0.20678E-06  3000   0.118E-02
   1 F= -.59208717E+03 E0= -.59208717E+03  d E =-.895166E-65
  in kB      -3.20687    -5.74222    -3.57403    -0.03317     0.29458    -0.01242
  largest force 64.1 meV/Å
point 4
DAV:  10    -0.592089339265E+03   -0.23581E-06   -0.49139E-06  3280   0.127E-02
   1 F= -.59208934E+03 E0= -.59208934E+03  d E =-.210506E-66
  in kB      -3.72451    -6.30074    -3.73982    -0.18487     0.35317    -0.31259
  largest force 7.8 meV/Å
point 5
DAV:  14    -0.592089466357E+03   -0.30683E-07   -0.24967E-07  2400   0.308E-03
   1 F= -.59208947E+03 E0= -.59208947E+03  d E =-.298615E-65
  in kB      -3.77777    -6.39888    -3.88204    -0.18122     0.37730    -0.25942
  largest force 5.6 meV/Å
point 6
DAV:  14    -0.592089567903E+03   -0.97207E-08   -0.12864E-07  2400   0.204E-03
   1 F= -.59208957E+03 E0= -.59208957E+03  d E =-.490595E-63
  in kB      -3.74333    -6.39423    -3.86613    -0.16223     0.37266    -0.19665
  largest force 3.9 meV/Å
point 7
DAV:  14    -0.592089624612E+03   -0.10830E-07   -0.11148E-07  2330   0.205E-03
   1 F= -.59208962E+03 E0= -.59208962E+03  d E =-.419294E-62
  in kB      -3.75169    -6.40000    -3.81911    -0.17153     0.39344    -0.21843
  largest force 2.1 meV/Å
point 8
DAV:  14    -0.592089668551E+03   -0.14570E-07   -0.12430E-07  2370   0.219E-03
   1 F= -.59208967E+03 E0= -.59208967E+03  d E =-.201515E-61
  in kB      -3.76765    -6.40967    -3.81037    -0.17580     0.39019    -0.23333
  largest force 3.1 meV/Å
point 9
DAV:  14    -0.592089407807E+03   -0.73233E-07   -0.45213E-07  2640   0.412E-03
   1 F= -.59208941E+03 E0= -.59208941E+03  d E =-.211560E-63
  in kB      -3.98776    -6.58844    -3.91514    -0.21266     0.41023    -0.37697
  largest force 43.6 meV/Å
point 10
DAV:  14    -0.592089747165E+03   -0.61540E-07   -0.29150E-07  2640   0.329E-03
   1 F= -.59208975E+03 E0= -.59208975E+03  d E =-.537231E-61
  in kB      -3.75348    -6.38643    -3.78949    -0.17133     0.37039    -0.23097
  largest force 5.0 meV/Å
point 11
DAV:  14    -0.592089747274E+03   -0.75670E-09   -0.21356E-09  2180   0.244E-04
   1 F= -.59208975E+03 E0= -.59208975E+03  d E =-.173679E-60
  in kB      -3.75714    -6.38978    -3.79316    -0.17123     0.37038    -0.23085
  largest force 4.3 meV/Å
```

The last point's cell, positions and forces are:

```
  volume of cell :      890.57
      direct lattice vectors                 reciprocal lattice vectors
     7.346300600  0.000221000  0.005580600     0.136136312 -0.036335152 -0.016170734
     2.271206500  8.508761500  0.001641000     0.000013977  0.117526633 -0.023052895
     2.438481800  2.794697800 14.249208200    -0.000053318  0.000000696  0.070188326

 POSITION                                       TOTAL-FORCE (eV/Angst)
 -----------------------------------------------------------------------------------
      2.59571      3.23180      7.80987         0.001172     -0.001013     -0.000241
      4.67287      3.84357      9.38308        -0.000658      0.000282      0.001211
      5.87112      5.80250     14.06478         0.000158      0.000119      0.000037
      8.74402      8.74381     11.70434        -0.000650      0.001828     -0.001168
      4.62992      7.57538     10.70683        -0.001759     -0.000139      0.001221
     10.82722      9.35451     13.27119         0.001860      0.001715      0.000297
      6.96785      3.52755     11.61218        -0.001148      0.000517      0.000201
      8.69382      4.96934     12.98432         0.000433     -0.001898     -0.001191
      8.77443      5.01813     10.36574         0.002213      0.000090     -0.001683
      4.71890      7.67797      8.08879        -0.000609     -0.000072      0.000296
      8.79865      8.02314     14.24856        -0.000530     -0.002249      0.001709
      6.47284      9.04924      9.49509         0.001257      0.000209     -0.000233
      0.93930      2.50258      0.42950        -0.000773     -0.000469     -0.000714
      2.84756      1.75409      2.08332         0.000160      0.000666     -0.000550
      4.62040      4.58367      6.84458         0.000888      0.001857      0.000096
      8.15529      8.12590      4.78485        -0.000948      0.000042     -0.001445
      3.44974      6.12936      3.70231        -0.000536     -0.000588      0.000045
     10.01874      7.26439      6.43645         0.000872      0.000817      0.000135
      5.22980      2.69391      4.07597        -0.001004      0.000121     -0.001806
      7.35088      3.01166      5.64850        -0.000488     -0.001275      0.002440
      7.50929      3.71335      3.11059         0.001066      0.000091     -0.000091
      3.64737      6.85285      1.17199        -0.000118      0.000784     -0.001706
      7.50901      6.80037      6.99541         0.000076      0.001479      0.000384
      5.75162      7.13721      2.77037         0.000615      0.000973      0.000848
      4.11642      2.40615     12.17917        -0.000387     -0.000012     -0.001160
      9.29933     10.19816      8.90273         0.000467      0.000186      0.001335
      5.14933      9.42664      5.08835         0.002204     -0.001178      0.002153
      5.81849      0.39205      1.74234        -0.002030      0.002328     -0.002963
      8.45123     11.12078     14.17272         0.000487     -0.000694     -0.001058
      7.23318      4.27896      8.12916         0.000046     -0.000356      0.000947
      4.17473     10.54811     10.52582         0.000134      0.000127      0.000074
      4.00063      5.13374     11.86903         0.000123      0.000496     -0.000204
      6.18226      8.32605     12.94455        -0.000178      0.000409     -0.001058
      4.93017      1.49265      6.92575         0.000100      0.000681      0.000515
      2.95505      9.17138      3.39032         0.000029      0.000017      0.000572
      8.29004      6.20224      2.04314        -0.000069     -0.001053     -0.000913
      2.52156      2.86014     14.04691        -0.000223     -0.000205     -0.000693
      3.50487      9.74657      6.99388         0.001277     -0.000423      0.001957
      9.40451      7.46827      9.21377        -0.000262     -0.000040      0.000951
      2.68746      3.62508      4.77582        -0.000169      0.000424      0.000575
      7.84911     10.55234     10.54747        -0.001143      0.000916     -0.000351
      6.62775      9.17119      3.42369        -0.000819     -0.000556     -0.000988
      9.81736      8.08040     12.84270         0.000122      0.000168     -0.001690
      3.59823      4.51036      8.24653        -0.001054     -0.002914      0.000052
      5.75234      7.51058      9.44275         0.000681      0.001032     -0.000388
      7.65328      5.08371     11.63111        -0.000774     -0.000789      0.002152
      2.37827      3.08403      1.14093        -0.000324     -0.001315     -0.001039
      4.51413      6.03459      2.36716         0.001680      0.000612      0.002501
      6.46024      3.80957      4.45891        -0.001055     -0.000892     -0.002334
      8.57898      6.74787      5.68014        -0.000972     -0.001324      0.002643
      4.95575      6.73203      5.89687        -0.001808     -0.002070     -0.001469
      6.00870      3.08452      0.94376         0.002368      0.002537      0.001793
 -----------------------------------------------------------------------------------
    total drift:                               -0.004913      0.003577      0.004972
```

Strain 2 reversed is ε₂ = −1%.

```
point 1
DAV:  12    -0.592068395345E+03    0.28724E-06   -0.25409E-06  3020   0.122E-02
   1 F= -.59206840E+03 E0= -.59206840E+03  d E =-.536742E-87
  in kB       3.78849    11.58959     3.01468     1.83401    -0.77423     1.06699
  largest force 453.2 meV/Å
point 2
DAV:  10    -0.592085653237E+03   -0.60289E-06   -0.53357E-06  3370   0.133E-02
   1 F= -.59208565E+03 E0= -.59208565E+03  d E =-.173212E-89
  in kB       1.13759     3.48607     1.03039     0.20778    -0.12126     0.29520
  largest force 33.2 meV/Å
point 3
DAV:  10    -0.592083502766E+03   -0.16213E-05   -0.16360E-05  4970   0.178E-02
   1 F= -.59208350E+03 E0= -.59208350E+03  d E =-.209622E-92
  in kB       0.57125     3.42857     1.12665     0.11686    -0.12656    -0.08934
  largest force 83.5 meV/Å
point 4
DAV:  11    -0.592088038078E+03    0.59907E-06   -0.16093E-06  2970   0.102E-02
   1 F= -.59208804E+03 E0= -.59208804E+03  d E =-.125855E-83
  in kB       1.35709     4.27724     1.38646     0.37279    -0.25504     0.29042
  largest force 10.7 meV/Å
point 5
DAV:  14    -0.592088301614E+03   -0.19889E-07   -0.19615E-07  2460   0.259E-03
   1 F= -.59208830E+03 E0= -.59208830E+03  d E =-.151564E-81
  in kB       1.18935     4.19097     1.28232     0.32297    -0.16392     0.24177
  largest force 5.1 meV/Å
point 6
DAV:  14    -0.592088352389E+03   -0.11187E-07   -0.19593E-07  2400   0.273E-03
   1 F= -.59208835E+03 E0= -.59208835E+03  d E =-.801653E-81
  in kB       1.15735     4.18369     1.26817     0.33246    -0.14446     0.27734
  largest force 6.1 meV/Å
point 7
DAV:  14    -0.592088416513E+03   -0.16800E-07   -0.11896E-07  2330   0.195E-03
   1 F= -.59208842E+03 E0= -.59208842E+03  d E =-.257391E-78
  in kB       1.18230     4.24434     1.24432     0.36626    -0.19822     0.26467
  largest force 3.2 meV/Å
point 8
DAV:  14    -0.592088424212E+03   -0.95388E-08   -0.99944E-08  2230   0.169E-03
   1 F= -.59208842E+03 E0= -.59208842E+03  d E =-.744336E-77
  in kB       1.20196     4.25844     1.28516     0.36509    -0.19078     0.26028
  largest force 3.1 meV/Å
point 9
DAV:  14    -0.592088435989E+03   -0.70104E-08   -0.78142E-08  2160   0.173E-03
   1 F= -.59208844E+03 E0= -.59208844E+03  d E =-.272477E-76
  in kB       1.20464     4.24599     1.28264     0.36031    -0.17446     0.26555
  largest force 1.8 meV/Å
point 10
DAV:  14    -0.592088436003E+03   -0.23647E-09   -0.26869E-09  2160   0.294E-04
   1 F= -.59208844E+03 E0= -.59208844E+03  d E =-.632260E-76
  in kB       1.20519     4.24596     1.28274     0.36035    -0.17419     0.26557
  largest force 1.6 meV/Å
```

The last point's cell, positions and forces are:

```
  volume of cell :      872.93
      direct lattice vectors                 reciprocal lattice vectors
     7.346300600  0.000216600  0.005580600     0.136136312 -0.037069196 -0.016170734
     2.271206500  8.340271100  0.001641000     0.000013977  0.119900909 -0.023052895
     2.438481800  2.739357200 14.249208200    -0.000053318  0.000000710  0.070188326

 POSITION                                       TOTAL-FORCE (eV/Angst)
 -----------------------------------------------------------------------------------
      2.57936      3.14368      7.83865         0.000409     -0.000232     -0.000505
      4.65678      3.77748      9.40040         0.000120      0.000312     -0.000068
      5.86896      5.66887     14.06703        -0.000382      0.000701      0.000384
      8.76456      8.54291     11.69350        -0.000685     -0.000035      0.000624
      4.61914      7.40662     10.69317        -0.000509      0.000718      0.000466
     10.85769      9.16929     13.23909         0.000838     -0.000114     -0.000672
      6.93846      3.48489     11.62286        -0.000443     -0.000172      0.000312
      8.69081      4.89351     12.99282         0.000141      0.000117     -0.000083
      8.78130      4.91966     10.37516         0.000260     -0.000171     -0.000849
      4.71966      7.52732      8.07720        -0.000080     -0.000179      0.000151
      8.81240      7.90150     14.25321         0.000212      0.000323      0.000198
      6.52129      8.81161      9.50211         0.000240      0.000949     -0.000625
      0.93658      2.46077      0.45254         0.000254      0.000223     -0.000498
      2.84897      1.77683      2.13245         0.000179     -0.000247     -0.000403
      4.61725      4.45359      6.85025         0.000545      0.000102      0.000647
      8.17986      7.96631      4.76484        -0.000021     -0.000583      0.000284
      3.43690      6.01257      3.68650         0.000298     -0.000636      0.000330
     10.00837      7.07019      6.44188         0.000097      0.000657      0.000237
      5.22873      2.67250      4.08295         0.000155     -0.000733     -0.000635
      7.35454      2.97598      5.65285         0.000322     -0.000832      0.000791
      7.51390      3.65641      3.11274         0.000169     -0.000147      0.000065
      3.66334      6.72831      1.15945        -0.000663      0.000048     -0.000360
      7.48564      6.67873      6.97682         0.000247     -0.000442      0.000254
      5.75905      6.97981      2.77207        -0.000733      0.000290      0.000588
      4.11696      2.34742     12.17712        -0.000031     -0.000174      0.000005
      9.29944      9.99884      8.90306        -0.000024     -0.000020      0.000084
      5.15097      9.23287      5.09555         0.000090     -0.000092      0.000132
      5.81352      0.39591      1.73331        -0.000062      0.000028     -0.000004
      8.44930     10.91274     14.16938         0.000227      0.000087     -0.000182
      7.22330      4.20051      8.14784         0.000184      0.000004      0.000130
      4.17758     10.32763     10.51921        -0.000329      0.000304      0.000129
      4.00351      5.01906     11.87712        -0.000088      0.000252      0.000142
      6.19763      8.14698     12.91950        -0.000207      0.000087      0.000200
      4.91237      1.44824      6.93988         0.000532     -0.000123     -0.000356
      0.68883      0.66144      3.37109        -0.000209     -0.000062      0.000494
      8.30064      6.08979      2.03354        -0.000161      0.000178      0.000009
      2.52611      2.80926     14.03812         0.000288      0.000151      0.000324
      3.47380      9.54222      6.97867         0.000326     -0.000027      0.000428
      9.39643      7.32138      9.20774         0.000174     -0.000100     -0.000129
      2.68222      3.55470      4.77773        -0.000047     -0.000345      0.000201
      7.85317     10.33625     10.55048        -0.000077      0.000169     -0.000329
      6.63187      8.99771      3.42816        -0.000158     -0.000254      0.000080
      9.83182      7.89909     12.84626        -0.001094     -0.000597     -0.000824
      3.58813      4.42468      8.24863        -0.000866      0.000613     -0.000019
      5.74100      7.30655      9.43170        -0.000045     -0.001277      0.000123
      7.65869      5.02230     11.63633        -0.000167      0.000907      0.000133
      2.37630      3.06471      1.13841        -0.000481      0.000478      0.000510
      4.50822      5.89858      2.35970         0.000353     -0.001020     -0.000928
      6.46935      3.77338      4.46261         0.000227      0.001361      0.000693
      8.56719      6.58700      5.67225         0.000750     -0.000483     -0.001307
      4.95831      6.59011      5.88204        -0.000195      0.000458     -0.000605
      5.99833      3.03395      0.96650         0.000122     -0.000422      0.000232
 -----------------------------------------------------------------------------------
    total drift:                               -0.001967     -0.000568      0.003474
```

Strain 3 is ε₃ = 1%.

```
point 1
DAV:  12    -0.592059821868E+03    0.67580E-06   -0.24192E-06  2950   0.113E-02
   1 F= -.59205982E+03 E0= -.59205982E+03  d E =-.549193E-92
  in kB      -8.13578    -5.53879   -17.17555     0.52932     1.33305     0.72770
  largest force 315.3 meV/Å
point 2
DAV:  11    -0.592082990062E+03    0.19902E-06   -0.21129E-06  3020   0.128E-02
   1 F= -.59208299E+03 E0= -.59208299E+03  d E =-.867786E-69
  in kB      -3.89059    -3.93061    -8.36360     0.19746     0.28170     0.33960
  largest force 23.1 meV/Å
point 3
DAV:  10    -0.592083195801E+03    0.48959E-06   -0.41568E-06  3230   0.116E-02
   1 F= -.59208320E+03 E0= -.59208320E+03  d E =-.459221E-59
  in kB      -3.60814    -3.65182    -8.27011     0.06633     0.13274    -0.07959
  largest force 27.0 meV/Å
point 4
DAV:   8    -0.592083762420E+03    0.15370E-05   -0.95861E-06  4150   0.196E-02
   1 F= -.59208376E+03 E0= -.59208376E+03  d E =-.796802E-58
  in kB      -3.87770    -3.82140    -8.59300     0.09791     0.18834     0.07601
  largest force 7.1 meV/Å
point 5
DAV:  14    -0.592083612266E+03   -0.13246E-07   -0.14747E-07  2450   0.222E-03
   1 F= -.59208361E+03 E0= -.59208361E+03  d E =-.252802E-55
  in kB      -3.92556    -3.88840    -8.63769     0.07972     0.22244     0.21078
  largest force 11.4 meV/Å
point 6
DAV:  14    -0.592083840331E+03   -0.14930E-07   -0.12023E-07  2400   0.205E-03
   1 F= -.59208384E+03 E0= -.59208384E+03  d E =-.345428E-53
  in kB      -3.88359    -3.84876    -8.59610     0.08389     0.19100     0.17400
  largest force 4.8 meV/Å
point 7
DAV:  14    -0.592083762817E+03   -0.40502E-07   -0.29095E-07  2610   0.357E-03
   1 F= -.59208376E+03 E0= -.59208376E+03  d E =-.129403E-53
  in kB      -3.92843    -3.84225    -8.64558     0.05155     0.13606     0.00516
  largest force 9.9 meV/Å
point 8
DAV:  14    -0.592083970705E+03   -0.89640E-08   -0.10805E-07  2390   0.184E-03
   1 F= -.59208397E+03 E0= -.59208397E+03  d E =-.302659E-53
  in kB      -3.89615    -3.81457    -8.61655     0.06580     0.16298     0.07344
  largest force 6.3 meV/Å
point 9
DAV:  14    -0.592083940478E+03   -0.20660E-07   -0.19545E-07  2490   0.257E-03
   1 F= -.59208394E+03 E0= -.59208394E+03  d E =-.428218E-52
  in kB      -3.84204    -3.81653    -8.52359     0.07812     0.18627     0.19723
  largest force 8.7 meV/Å
point 10
DAV:  14    -0.592084071331E+03   -0.12376E-07   -0.11848E-07  2390   0.207E-03
   1 F= -.59208407E+03 E0= -.59208407E+03  d E =-.329456E-52
  in kB      -3.87417    -3.82676    -8.56294     0.07036     0.17319     0.14828
  largest force 2.8 meV/Å
point 11
DAV:  14    -0.592073234644E+03   -0.81996E-07   -0.92487E-07  2840   0.607E-03
   1 F= -.59207323E+03 E0= -.59207323E+03  d E =-.489275E-59
  in kB      -5.04325    -4.62791    -9.81121    -0.12563     0.26258    -0.88607
  largest force 237.5 meV/Å
point 12
DAV:  14    -0.592084108058E+03    0.11706E-06   -0.14024E-06  2790   0.918E-03
   1 F= -.59208411E+03 E0= -.59208411E+03  d E =-.217852E-52
  in kB      -3.84266    -3.80784    -8.55657     0.08388     0.15838     0.15137
  largest force 5.7 meV/Å
point 13
DAV:  14    -0.592084108182E+03   -0.10368E-08   -0.66519E-09  2370   0.476E-04
   1 F= -.59208411E+03 E0= -.59208411E+03  d E =-.284072E-52
  in kB      -3.83069    -3.79351    -8.54464     0.08382     0.15938     0.14943
  largest force 5.4 meV/Å
```

The last point's cell, positions and forces are:

```
  volume of cell :      890.57
      direct lattice vectors                 reciprocal lattice vectors
     7.346300600  0.000218800  0.005636400     0.136136312 -0.036698504 -0.016010627
     2.271206500  8.424516300  0.001657400     0.000013977  0.118701899 -0.022824649
     2.438481800  2.767027500 14.391700300    -0.000053318  0.000000703  0.069493392

 POSITION                                       TOTAL-FORCE (eV/Angst)
 -----------------------------------------------------------------------------------
      2.57992      3.19761      7.90750         0.000490     -0.000780      0.000357
      4.65910      3.81378      9.47684         0.000614      0.000088      0.000070
      5.89778      5.73799     14.23133        -0.000177      0.000765     -0.001724
      8.75512      8.66189     11.81941        -0.000398     -0.000934     -0.000771
      4.62667      7.50117     10.78815        -0.000640      0.000453      0.000510
     10.83891      9.27418     13.38491         0.000143      0.000568      0.000121
      6.92430      3.53145     11.72534        -0.001552      0.000099      0.000530
      8.69192      4.89843     13.12374         0.000052     -0.000172     -0.000611
      8.77993      4.97680     10.49910         0.001153     -0.001209     -0.000417
      4.71981      7.60543      8.16410        -0.001337      0.000650     -0.000330
      8.80171      7.95976     14.36957        -0.000301     -0.000014     -0.000084
      6.50151      8.93589      9.57909         0.001714      0.000328      0.000077
      0.95500      2.50150      0.42221        -0.003095     -0.000639     -0.003041
      2.83797      1.72848      2.10258         0.000906     -0.004633      0.002012
      4.61453      4.52425      6.92911        -0.000044      0.000382      0.000420
      8.15156      8.02701      4.81659         0.000474     -0.000769      0.001517
      3.44900      6.06912      3.73452        -0.000113      0.000876      0.001279
     10.00884      7.19129      6.49687        -0.001824     -0.001063     -0.000539
      5.22226      2.67537      4.11616        -0.001846     -0.001763      0.000384
      7.33905      2.98505      5.70043         0.001380     -0.000430      0.002529
      7.51627      3.66371      3.15464         0.000337     -0.000245     -0.001361
      3.64946      6.76180      1.19368        -0.002057     -0.000119     -0.003239
      7.49535      6.74512      7.04833         0.000468     -0.000847      0.000263
      5.75582      7.05223      2.79356         0.000511      0.002024     -0.001411
      4.10705      2.37430     12.28730        -0.000036      0.000289     -0.000158
      9.30528     10.10710      9.00415        -0.000140     -0.000366      0.000100
      5.14771      9.33039      5.13597         0.000151     -0.000175      0.000304
      5.82177      0.39232      1.76316         0.000017      0.000160     -0.000140
      8.47453     11.01748     14.30534        -0.000263     -0.000177     -0.000005
      7.22713      4.24517      8.22372        -0.000259      0.000267     -0.000480
      4.17108     10.44900     10.63735        -0.000344      0.000346      0.000470
      4.00750      5.07749     11.98745        -0.000409      0.000425      0.000172
      6.18682      8.23704     13.06356         0.000178      0.000310      0.000839
      4.91913      1.46780      6.99537         0.001759      0.000823     -0.000639
      2.95214      9.07851      3.43549        -0.000464     -0.000878      0.000808
      8.29334      6.13453      2.06425         0.000378      0.000014      0.000703
      2.55342      2.82733     14.20645        -0.000416      0.000262     -0.000197
      3.49145      9.65621      7.06199         0.000748      0.000204      0.000694
      9.40014      7.40359      9.30546         0.000614      0.000270      0.000078
      2.68281      3.59218      4.82854        -0.001308     -0.000929     -0.000256
      7.84469     10.45135     10.64943        -0.000040      0.000437     -0.000081
      6.62478      9.07718      3.45464         0.000121     -0.000246      0.000085
      9.82314      8.00237     12.96464        -0.000633     -0.000364     -0.000099
      3.59038      4.47315      8.33149        -0.000095      0.000156      0.000491
      5.74615      7.41570      9.52238         0.000710     -0.001079      0.000129
      7.66123      5.06153     11.76577         0.000490      0.000739     -0.000148
      2.39128      3.06162      1.15482         0.002538      0.004488      0.001510
      4.51211      5.95529      2.39960         0.000685     -0.002168      0.001113
      6.46245      3.77954      4.49749         0.000382      0.002100     -0.000655
      8.57247      6.66704      5.73890         0.001233      0.002158     -0.000549
      4.95205      6.66295      5.96227         0.000346     -0.000417     -0.001454
      6.01591      3.05625      0.94289        -0.000802      0.000737      0.000827
 -----------------------------------------------------------------------------------
    total drift:                               -0.002733      0.000975      0.004519
```

Strain 3 reversed is ε₃ = −1%.

```
point 1
DAV:  12    -0.592057645774E+03    0.10477E-08   -0.25633E-06  2960   0.121E-02
   1 F= -.59205765E+03 E0= -.59205765E+03  d E =-.127159-113
  in kB       5.88878     2.98227    15.39988    -0.45948    -1.20847    -0.80813
  largest force 331.6 meV/Å
point 2
DAV:  11    -0.592080518689E+03    0.13324E-06   -0.15266E-06  2940   0.977E-03
   1 F= -.59208052E+03 E0= -.59208052E+03  d E =-.277710E-97
  in kB       1.32299     1.17126     6.36051    -0.25868    -0.21498    -0.41101
  largest force 35.4 meV/Å
point 3
DAV:  10    -0.592077617272E+03   -0.57636E-06   -0.24467E-05  4940   0.188E-02
   1 F= -.59207762E+03 E0= -.59207762E+03  d E =-.619771E-99
  in kB       0.87716     1.27039     5.88843     0.31446     0.24224     0.32869
  largest force 62.8 meV/Å
point 4
DAV:  10    -0.592081824558E+03   -0.14425E-05   -0.15472E-05  4660   0.141E-02
   1 F= -.59208182E+03 E0= -.59208182E+03  d E =-.181764E-92
  in kB       1.41393     1.36382     6.60414     0.08079    -0.06079     0.04016
  largest force 12.7 meV/Å
point 5
DAV:  14    -0.592080882561E+03   -0.22948E-07   -0.35829E-07  2640   0.370E-03
   1 F= -.59208088E+03 E0= -.59208088E+03  d E =-.537266E-93
  in kB       1.20911     1.27799     6.59746     0.24160     0.12649     0.09312
  largest force 22.2 meV/Å
point 6
DAV:  14    -0.592081957289E+03   -0.31127E-07   -0.25474E-07  2560   0.290E-03
   1 F= -.59208196E+03 E0= -.59208196E+03  d E =-.134896E-89
  in kB       1.32538     1.29690     6.54266     0.09042    -0.01567     0.00742
  largest force 4.4 meV/Å
point 7
DAV:  14    -0.592082004512E+03   -0.17706E-07   -0.11452E-07  2340   0.202E-03
   1 F= -.59208200E+03 E0= -.59208200E+03  d E =-.102424E-87
  in kB       1.30032     1.26334     6.47955     0.10611     0.02309    -0.01963
  largest force 3.1 meV/Å
point 8
DAV:  14    -0.592082062121E+03   -0.25131E-07   -0.13419E-07  2380   0.227E-03
   1 F= -.59208206E+03 E0= -.59208206E+03  d E =-.248925E-86
  in kB       1.24263     1.21941     6.39918     0.14413     0.09150    -0.07348
  largest force 5.3 meV/Å
point 9
DAV:  14    -0.592082105415E+03   -0.29082E-07   -0.32558E-07  2460   0.330E-03
   1 F= -.59208211E+03 E0= -.59208211E+03  d E =-.143266E-85
  in kB       1.20097     1.20570     6.28171     0.23466     0.20705    -0.13846
  largest force 8.8 meV/Å
point 10
DAV:  14    -0.592081608637E+03   -0.20442E-07   -0.27958E-07  2640   0.344E-03
   1 F= -.59208161E+03 E0= -.59208161E+03  d E =-.802436E-85
  in kB       1.09866     1.09835     5.98786     0.45337     0.50409    -0.25595
  largest force 29.7 meV/Å
point 11
DAV:  14    -0.592082141137E+03   -0.20755E-07   -0.23481E-07  2640   0.303E-03
   1 F= -.59208214E+03 E0= -.59208214E+03  d E =-.323483E-84
  in kB       1.31588     1.28192     6.35167     0.30834     0.23784    -0.09671
  largest force 4.0 meV/Å
point 12
DAV:  14    -0.592082141220E+03   -0.15207E-08   -0.22524E-09  2160   0.261E-04
   1 F= -.59208214E+03 E0= -.59208214E+03  d E =-.805978E-84
  in kB       1.31127     1.27712     6.34559     0.30836     0.23706    -0.09585
  largest force 3.9 meV/Å
```

The last point's cell, positions and forces are:

```
  volume of cell :      872.93
      direct lattice vectors                 reciprocal lattice vectors
     7.346300600  0.000218800  0.005524800     0.136136312 -0.036698503 -0.016334074
     2.271206500  8.424516300  0.001624600     0.000013977  0.118701899 -0.023285753
     2.438481800  2.767027500 14.106716100    -0.000053318  0.000000702  0.070897299

 POSITION                                       TOTAL-FORCE (eV/Angst)
 -----------------------------------------------------------------------------------
      2.60003      3.17848      7.75281         0.000286      0.001096     -0.001564
      4.67902      3.82055      9.30941         0.000222      0.000746      0.000149
      5.84451      5.72971     13.90775         0.001094     -0.000284     -0.000116
      8.75022      8.62761     11.57478        -0.000635      0.000053      0.001487
      4.62600      7.48158     10.61366        -0.000180      0.001586     -0.001783
     10.84440      9.24963     13.12121        -0.000590     -0.000124      0.000677
      6.98789      3.47914     11.51035        -0.002675      0.000840      0.000544
      8.68865      4.96930     12.85531         0.002687      0.000544      0.000459
      8.77554      4.96838     10.24496         0.000540     -0.001276      0.000614
      4.71993      7.58610      8.00363        -0.000927     -0.001277     -0.000610
      6.36592      5.20176      0.02235         0.001557     -0.001674     -0.000200
      6.48349      8.93675      9.41139         0.001625     -0.001866     -0.001210
      0.92092      2.45905      0.45886         0.000747      0.000408      0.000363
      2.85140      1.81379      2.12551         0.000885      0.000701      0.000425
      4.62269      4.51024      6.76318         0.000415      0.001162      0.000368
      8.17607      8.03141      4.70461        -0.000158     -0.002154      0.001445
      3.44004      6.05979      3.65737        -0.001191      0.001196     -0.001728
     10.02418      7.16481      6.36810        -0.000769      0.000401     -0.000956
      5.24277      2.68270      4.04025        -0.000162      0.000269      0.001373
      7.36798      2.98642      5.60268        -0.000144      0.000835     -0.000762
      7.51221      3.70884      3.07532        -0.000562     -0.002121      0.000189
      3.64503      6.81976      1.14294         0.002714     -0.001582     -0.000407
      7.50931      6.74160      6.92581        -0.000423      0.000187     -0.000506
      5.74587      7.06619      2.74225         0.000123      0.000308      0.001019
      4.12441      2.38196     12.06757         0.000198      0.000428     -0.000076
      9.29411     10.09193      8.80271        -0.000211      0.000230      0.000113
      5.16047      9.32175      5.05415        -0.000639      0.000465     -0.000173
      5.80020      0.40240      1.70232         0.000569     -0.000081      0.000609
      8.42575     11.02076     14.03397        -0.001635      0.000538      0.000477
      7.23063      4.23638      8.05449         0.000717     -0.000404     -0.000745
      4.17857     10.42707     10.41199         0.000195      0.000244     -0.000176
      3.99271      5.07814     11.75849        -0.000742      0.000287     -0.000165
      6.19052      8.23782     12.80369        -0.000669     -0.000516      0.000657
      4.93410      1.46748      6.86489         0.001712      0.000612     -0.000449
      0.68769      0.66773      3.33200        -0.000250      0.000082     -0.000117
      8.29272      6.16152      2.01883        -0.000658     -0.000192      0.000528
      2.48843      2.84357     13.87388         0.001534     -0.000206      0.000958
      3.50398      9.63449      6.92371        -0.000610      0.000802     -0.000107
      9.40333      7.38867      9.11495         0.001223     -0.000890     -0.000212
      2.69002      3.58003      4.72284         0.000690      0.000002     -0.000683
      7.85562     10.44119     10.44688        -0.000089      0.000089     -0.000369
      6.63093      9.08853      3.39263        -0.000040      0.000546      0.000361
      9.82179      7.97868     12.72159        -0.000666      0.001646     -0.002538
      3.60016      4.46597      8.16490        -0.002272     -0.000866     -0.000716
      5.75155      7.40502      9.35395         0.000940     -0.000161      0.003788
      7.64819      5.04552     11.50344        -0.001230      0.000620     -0.002187
      2.35796      3.09036      1.12619        -0.000444     -0.000223     -0.000211
      4.50432      5.97563      2.32313        -0.002710     -0.000261      0.002572
      6.47095      3.79562      4.42931         0.000256     -0.000859     -0.000689
      8.58218      6.65872      5.61473         0.001526      0.000497      0.001744
      4.96578      6.65738      5.81305        -0.000462      0.001029     -0.001144
      5.98890      3.06423      0.96742        -0.000713     -0.001432     -0.000318
 -----------------------------------------------------------------------------------
    total drift:                               -0.002377      0.001139      0.006906
```

Strain 4 is ε₄ = 1.5%.

```
point 1
DAV:  12    -0.592076732568E+03    0.89232E-06   -0.21113E-06  3010   0.113E-02
   1 F= -.59207673E+03 E0= -.59207673E+03  d E =-.447496-106
  in kB      -1.31819    -0.05926     0.60507    -1.44892    -6.56737     0.68260
  largest force 345.9 meV/Å
point 2
DAV:  11    -0.592090075532E+03    0.13426E-05   -0.28103E-06  3210   0.120E-02
   1 F= -.59209008E+03 E0= -.59209008E+03  d E =-.308208E-80
  in kB      -1.96716    -1.06108    -1.20562     0.23341    -1.99283     0.01257
  largest force 51.0 meV/Å
point 3
DAV:  11    -0.592091324697E+03   -0.59410E-06   -0.15508E-06  2980   0.917E-03
   1 F= -.59209132E+03 E0= -.59209132E+03  d E =-.109378E-71
  in kB      -1.51276    -1.01945    -1.51061     0.52965    -2.10275    -0.22829
  largest force 71.2 meV/Å
point 4
DAV:  10    -0.592094013249E+03   -0.13813E-06   -0.86022E-06  3720   0.129E-02
   1 F= -.59209401E+03 E0= -.59209401E+03  d E =-.747906E-70
  in kB      -1.27128    -0.97327    -1.07460     0.37682    -2.62306     0.03648
  largest force 27.7 meV/Å
point 5
DAV:  14    -0.592094558625E+03   -0.31134E-07   -0.33093E-07  2620   0.360E-03
   1 F= -.59209456E+03 E0= -.59209456E+03  d E =-.264469E-70
  in kB      -1.63875    -0.91709    -1.14079     0.41853    -2.47720    -0.08705
  largest force 25.2 meV/Å
point 6
DAV:  14    -0.592095610288E+03   -0.12951E-07   -0.23791E-07  2580   0.296E-03
   1 F= -.59209561E+03 E0= -.59209561E+03  d E =-.170585E-69
  in kB      -1.71100    -1.14197    -1.42168     0.58869    -2.12054    -0.11902
  largest force 41.4 meV/Å
point 7
DAV:  14    -0.592094015698E+03    0.21755E-08   -0.10320E-06  2800   0.695E-03
   1 F= -.59209402E+03 E0= -.59209402E+03  d E =-.126776E-66
  in kB      -2.32585    -2.23969    -2.92666     1.35522    -0.73307    -0.45745
  largest force 262.4 meV/Å
point 8
DAV:  14    -0.592096847883E+03   -0.76448E-07   -0.78854E-07  2670   0.564E-03
   1 F= -.59209685E+03 E0= -.59209685E+03  d E =-.699323E-66
  in kB      -1.50374    -1.01233    -1.38585     0.78225    -1.97407    -0.11264
  largest force 24.4 meV/Å
point 9
DAV:  14    -0.592097377864E+03   -0.13453E-07   -0.19496E-07  2600   0.258E-03
   1 F= -.59209738E+03 E0= -.59209738E+03  d E =-.308147E-65
  in kB      -1.48431    -1.11913    -1.47558     0.95554    -1.76017    -0.02944
  largest force 60.7 meV/Å
point 10
DAV:  14    -0.592096769726E+03   -0.38301E-07   -0.53309E-07  2640   0.480E-03
   1 F= -.59209677E+03 E0= -.59209677E+03  d E =-.713883E-70
  in kB      -1.93936    -1.50181    -1.93487     1.28277    -1.20040    -0.20888
  largest force 190.9 meV/Å
point 11
DAV:  14    -0.592097780474E+03   -0.26903E-07   -0.24547E-07  2640   0.316E-03
   1 F= -.59209778E+03 E0= -.59209778E+03  d E =-.130804E-66
  in kB      -1.62057    -1.16043    -1.51625     1.04900    -1.65606    -0.10256
  largest force 32.7 meV/Å
point 12
DAV:  14    -0.592097911972E+03   -0.13497E-07   -0.18970E-07  2400   0.255E-03
   1 F= -.59209791E+03 E0= -.59209791E+03  d E =-.686592E-67
  in kB      -1.60155    -1.12183    -1.46873     1.10267    -1.60545    -0.06439
  largest force 43.5 meV/Å
point 13
DAV:  14    -0.592097825382E+03   -0.14414E-07   -0.21416E-07  2640   0.279E-03
   1 F= -.59209783E+03 E0= -.59209783E+03  d E =-.159927E-67
  in kB      -1.50361    -1.09686    -1.45579     1.23179    -1.43342    -0.00470
  largest force 52.6 meV/Å
point 14
DAV:  14    -0.592097976588E+03   -0.17208E-07   -0.21570E-07  2400   0.262E-03
   1 F= -.59209798E+03 E0= -.59209798E+03  d E =-.783908E-68
  in kB      -1.45709    -1.04993    -1.40485     1.26508    -1.39715    -0.02999
  largest force 31.9 meV/Å
point 15
DAV:  14    -0.592098114890E+03   -0.22184E-07   -0.27273E-07  2410   0.306E-03
   1 F= -.59209811E+03 E0= -.59209811E+03  d E =-.475142E-68
  in kB      -1.47309    -1.07560    -1.43849     1.23288    -1.42710    -0.09191
  largest force 36.9 meV/Å
point 16
DAV:  14    -0.592098160606E+03   -0.15792E-07   -0.13944E-07  2400   0.235E-03
   1 F= -.59209816E+03 E0= -.59209816E+03  d E =-.379250E-68
  in kB      -1.53532    -1.10429    -1.46238     1.22562    -1.43969    -0.09257
  largest force 9.4 meV/Å
point 17
DAV:  14    -0.592098204531E+03   -0.50932E-08   -0.12594E-07  2400   0.207E-03
   1 F= -.59209820E+03 E0= -.59209820E+03  d E =-.201033E-68
  in kB      -1.59674    -1.15127    -1.53491     1.25018    -1.38697    -0.10248
  largest force 27.3 meV/Å
point 18
DAV:  14    -0.592098238599E+03   -0.15752E-07   -0.12291E-07  2380   0.197E-03
   1 F= -.59209824E+03 E0= -.59209824E+03  d E =-.376136E-68
  in kB      -1.54940    -1.12330    -1.50754     1.25562    -1.39636    -0.06775
  largest force 13.3 meV/Å
point 19
DAV:  14    -0.592098160601E+03   -0.15105E-07   -0.17092E-07  2410   0.250E-03
   1 F= -.59209816E+03 E0= -.59209816E+03  d E =-.521121E-68
  in kB      -1.53430    -1.10383    -1.46160     1.22584    -1.43982    -0.09331
  largest force 9.6 meV/Å
point 20
DAV:  14    -0.592098160632E+03    0.28558E-08   -0.41199E-09  2160   0.361E-04
   1 F= -.59209816E+03 E0= -.59209816E+03  d E =-.597108E-68
  in kB      -1.53462    -1.10372    -1.46209     1.22563    -1.43983    -0.09287
  largest force 9.4 meV/Å
```

The last point's cell, positions and forces are:

```
  volume of cell :      881.70
      direct lattice vectors                 reciprocal lattice vectors
     7.346300600  0.000260700  0.005582200     0.136136312 -0.036579281 -0.015896389
     2.271206500  8.424528600  0.064824900     0.000013976  0.118881484 -0.023944506
     2.438481800  2.873896600 14.269960900    -0.000053318 -0.000525740  0.070192269

 POSITION                                       TOTAL-FORCE (eV/Angst)
 -----------------------------------------------------------------------------------
      2.61296      3.25971      7.90585        -0.002449     -0.000385      0.000289
      4.69895      3.94324      9.44146         0.000899     -0.000962     -0.002910
      5.81483      5.79624     14.10690        -0.001743      0.002871      0.002297
      8.71695      8.68934     11.74162         0.000845      0.000290     -0.000522
      4.63221      7.57697     10.75140        -0.000500     -0.001612      0.001600
     10.81415      9.36283     13.26705        -0.000680      0.000144     -0.000233
      6.97101      3.56865     11.65759        -0.000651      0.000920      0.000473
      8.66192      5.05652     13.03436        -0.000162     -0.000041     -0.000160
      8.77695      5.05739     10.41766         0.000372     -0.000142     -0.000128
      4.75063      7.61071      8.13498        -0.000157     -0.000422      0.001732
      8.79876      8.06766     14.31139         0.000504      0.000447      0.001049
      6.46390      9.05141      9.53191         0.000433      0.001509      0.000482
      0.90090      2.39540      0.51864        -0.000218      0.001661      0.001055
      2.84594      1.91041      2.23233        -0.000356      0.001129     -0.005285
      4.62379      4.57422      6.87367        -0.001055     -0.000785     -0.003780
      8.14094      7.91588      4.70016         0.002377     -0.003133     -0.001655
      3.44866      6.08329      3.74780        -0.001661     -0.001964      0.001882
     10.06176      7.34243      6.41443        -0.007299     -0.005455     -0.002346
      5.27414      2.65334      4.15547         0.003002      0.002081     -0.000654
      7.39446      3.03892      5.69645        -0.003512      0.000173     -0.003113
      7.50962      3.70713      3.14309         0.000192      0.001036     -0.000043
      3.59543      6.76330      1.19876        -0.004328      0.001225     -0.002099
      7.57439      6.83383      7.05494        -0.001924      0.001250      0.005537
      5.70175      7.12792      2.76104         0.001134      0.001454     -0.001619
      4.11224      2.46343     12.19344        -0.000025     -0.000385      0.000363
      9.30195     10.17521      8.98157        -0.000113      0.000105      0.000077
      5.18677      9.33904      5.19516        -0.001255      0.001268     -0.001610
      5.77660      0.43298      1.70647         0.000879     -0.000181      0.000839
      8.40677     11.12785     14.25187         0.000325      0.000378      0.000366
      7.24709      4.31852      8.17172         0.001321      0.000266     -0.000003
      4.17283     10.52393     10.61009        -0.000242      0.000665      0.000751
      3.98338      5.16678     11.91423        -0.000508      0.000595      0.002400
      6.16867      8.31894     12.99961        -0.002104     -0.000656      0.000747
      4.98623      1.51582      6.92788        -0.000099     -0.000794     -0.001094
      2.95078      9.10613      3.46486        -0.000093      0.000285      0.000503
      8.26486      6.18143      2.11363        -0.001064      0.000540      0.001323
      2.47050      2.91964     14.02878         0.000431     -0.000421      0.000467
      3.57041      9.72371      7.11823         0.000390      0.000912      0.000461
      9.42264      7.47024      9.25755         0.001020      0.000732     -0.000753
      2.71001      3.59909      4.78381         0.001915     -0.000191     -0.001706
      7.84646     10.52945     10.62342         0.000363     -0.000343      0.000585
      6.62221      9.10490      3.48753        -0.000305      0.001994     -0.000689
      9.80318      8.07490     12.89580         0.000100      0.000500      0.000630
      3.61343      4.55469      8.28406         0.001973      0.001320      0.003762
      5.77212      7.49869      9.50390         0.001584     -0.000348     -0.002745
      7.63734      5.13335     11.66586        -0.000288     -0.000348      0.000345
      2.32049      3.10367      1.15117         0.002626     -0.003279      0.004366
      4.49100      5.98546      2.39842         0.002599     -0.004067      0.000834
      6.48020      3.80415      4.50341         0.001219     -0.002344      0.001218
      8.63893      6.67811      5.74389         0.007115      0.000545     -0.001684
      4.98928      6.72295      5.92297         0.000711      0.003278     -0.000905
      5.97837      3.04902      0.98888        -0.001539     -0.001316     -0.000693
 -----------------------------------------------------------------------------------
    total drift:                               -0.006563     -0.004680      0.006947
```

Strain 4 reversed is ε₄ = −1.5%.

```
point 1
DAV:   9    -0.592076186876E+03    0.16630E-05   -0.23449E-05  5310   0.258E-02
   1 F= -.59207619E+03 E0= -.59207619E+03  d E =-.248540E-14
  in kB      -1.30634    -2.46700    -3.20223     1.54771     6.55722    -0.52908
  largest force 327.2 meV/Å
point 2
DAV:  11    -0.592090101941E+03    0.46133E-06   -0.21849E-06  3090   0.138E-02
   1 F= -.59209010E+03 E0= -.59209010E+03  d E =-.114265E-76
  in kB      -1.31451    -1.84927    -1.99373     0.04626     2.31896    -0.19073
  largest force 44.8 meV/Å
point 3
DAV:  10    -0.592090508679E+03    0.21373E-05   -0.21176E-05  4930   0.207E-02
   1 F= -.59209051E+03 E0= -.59209051E+03  d E =-.528899E-70
  in kB      -0.98209    -1.70678    -1.06653    -0.37865     2.23980     0.25235
  largest force 65.0 meV/Å
point 4
DAV:  10    -0.592092989826E+03    0.10459E-05   -0.35418E-06  3200   0.114E-02
   1 F= -.59209299E+03 E0= -.59209299E+03  d E =-.201536E-67
  in kB      -1.13420    -1.65830    -1.35326    -0.15879     2.70902    -0.01631
  largest force 14.7 meV/Å
point 5
DAV:  14    -0.592093494000E+03   -0.27387E-07   -0.25980E-07  2610   0.296E-03
   1 F= -.59209349E+03 E0= -.59209349E+03  d E =-.107043E-61
  in kB      -1.35073    -2.01933    -1.70007    -0.25036     2.56871    -0.03302
  largest force 26.9 meV/Å
point 6
DAV:  14    -0.592093909862E+03   -0.22850E-07   -0.20801E-07  2620   0.274E-03
   1 F= -.59209391E+03 E0= -.59209391E+03  d E =-.423491E-56
  in kB      -1.47112    -2.09026    -1.73822    -0.44708     2.31375    -0.05645
  largest force 43.4 meV/Å
point 7
DAV:  14    -0.592094164922E+03   -0.26877E-07   -0.16925E-07  2590   0.265E-03
   1 F= -.59209416E+03 E0= -.59209416E+03  d E =-.190529E-50
  in kB      -1.37194    -1.97358    -1.48147    -0.61346     2.10214     0.08004
  largest force 24.8 meV/Å
point 8
DAV:  14    -0.592094244897E+03   -0.18288E-07   -0.14703E-07  2400   0.240E-03
   1 F= -.59209424E+03 E0= -.59209424E+03  d E =-.561680E-47
  in kB      -1.33579    -1.87255    -1.43689    -0.58344     2.18284     0.00677
  largest force 7.9 meV/Å
point 9
DAV:  14    -0.592094290221E+03   -0.11663E-07   -0.17674E-07  2360   0.241E-03
   1 F= -.59209429E+03 E0= -.59209429E+03  d E =-.332683E-45
  in kB      -1.29840    -1.87241    -1.41132    -0.51839     2.23469     0.05354
  largest force 6.7 meV/Å
point 10
DAV:  14    -0.592094303483E+03   -0.18284E-07   -0.12874E-07  2350   0.192E-03
   1 F= -.59209430E+03 E0= -.59209430E+03  d E =-.992244E-45
  in kB      -1.25509    -1.88214    -1.43604    -0.49900     2.22436     0.08387
  largest force 8.0 meV/Å
point 11
DAV:  14    -0.592094336623E+03   -0.10939E-07   -0.10942E-07  2240   0.194E-03
   1 F= -.59209434E+03 E0= -.59209434E+03  d E =-.330218E-43
  in kB      -1.31622    -1.91023    -1.46222    -0.53251     2.20525     0.04975
  largest force 9.4 meV/Å
point 12
DAV:  14    -0.592094356592E+03   -0.93787E-08   -0.10817E-07  2160   0.178E-03
   1 F= -.59209436E+03 E0= -.59209436E+03  d E =-.471606E-43
  in kB      -1.31940    -1.88667    -1.44907    -0.51877     2.22500     0.04571
  largest force 2.9 meV/Å
point 13
DAV:  14    -0.592094356622E+03   -0.52023E-09   -0.50702E-09  2160   0.366E-04
   1 F= -.59209436E+03 E0= -.59209436E+03  d E =-.777318E-43
  in kB      -1.31931    -1.88648    -1.44885    -0.51863     2.22510     0.04560
  largest force 2.9 meV/Å
```

The last point's cell, positions and forces are:

```
  volume of cell :      881.70
      direct lattice vectors                 reciprocal lattice vectors
     7.346300600  0.000176900  0.005579000     0.136136312 -0.036821855 -0.016446898
     2.271206500  8.424504000 -0.061542900     0.000013978  0.118535670 -0.022163877
     2.438481800  2.660158400 14.228455500    -0.000053319  0.000527145  0.070192280

 POSITION                                       TOTAL-FORCE (eV/Angst)
 -----------------------------------------------------------------------------------
      2.55616      3.13609      7.75888        -0.000694     -0.000006     -0.000193
      4.62999      3.69635      9.34517         0.000707     -0.000596      0.000693
      5.93111      5.65303     14.04798         0.000191     -0.000011      0.000138
      8.78401      8.60747     11.65235        -0.000188      0.000050     -0.000309
      4.61761      7.40980     10.64621         0.000196      0.000159      0.000494
     10.86777      9.16177     13.22999        -0.000752      0.000483     -0.001090
      6.91929      3.46629     11.56599         0.000337      0.000635     -0.000335
      8.72242      4.79048     12.94729        -0.000311     -0.000735      0.000286
      8.77923      4.89720     10.32878        -0.000303      0.000484     -0.000256
      4.69106      7.58112      8.02970        -0.000632      0.000309     -0.000906
      8.81008      7.85534     14.18220         0.000028      0.000123     -0.000519
      6.52153      8.81901      9.45331         0.001207      0.001484      0.000150
      0.98067      2.55213      0.38000         0.002070      0.000741      0.001439
      2.84014      1.66053      2.02470        -0.000572      0.000315     -0.000434
      4.60983      4.46743      6.82092         0.000301      0.000260     -0.000306
      8.17358      8.07604      4.77475         0.000574     -0.002660     -0.000194
      3.44249      6.03776      3.64462         0.000224     -0.000656      0.000017
      9.97543      7.05748      6.41219        -0.000215      0.000210     -0.001055
      5.20657      2.68042      4.01451         0.000083     -0.000075      0.000139
      7.32158      2.94413      5.61569        -0.000024     -0.000656      0.000779
      7.51860      3.66139      3.09077         0.000157      0.000058      0.000540
      3.68694      6.78214      1.12947        -0.000330      0.000227     -0.000893
      7.44667      6.67403      6.91436         0.000357      0.000535     -0.001176
      5.77981      7.00549      2.76079         0.000664     -0.000109      0.000334
      4.11560      2.28912     12.16064        -0.000069      0.000095     -0.000159
      9.29581     10.03064      8.82538        -0.000036      0.000057     -0.000133
      5.13478      9.30801      5.00753         0.000009      0.000224     -0.000026
      5.83615      0.36036      1.75379        -0.000054     -0.000207      0.000126
      8.49855     10.90256     14.07021         0.000399      0.000179     -0.000215
      7.20905      4.17580      8.10849        -0.000128     -0.000118      0.000201
      4.17407     10.36445     10.44338        -0.000356      0.000072      0.000529
      4.02269      4.98613     11.83297         0.000175      0.000253     -0.000157
      6.20560      8.14644     12.86671        -0.000142      0.000151      0.000121
      4.87462      1.41892      6.94357         0.000305      0.000318     -0.000331
      0.68682      0.63311      3.38211        -0.000253      0.000039      0.000529
      8.31432      6.11199      1.97983         0.000137     -0.000143     -0.000173
      2.58109      2.74297     14.06434         0.000431      0.000249      0.000302
      3.43627      9.57691      6.87745         0.000137     -0.000067      0.000269
      9.38134      7.33109      9.16018         0.000103      0.000035     -0.000162
      2.66765      3.56798      4.76846        -0.000096     -0.000112      0.000098
      7.84798     10.36797     10.46924        -0.000084     -0.000073      0.000016
      6.63098      9.05625      3.35799        -0.000008     -0.000101     -0.000085
      9.84018      7.90808     12.78356        -0.000683      0.000907      0.000224
      3.57349      4.39689      8.21338        -0.000212      0.000859     -0.000359
      5.72317      7.32371      9.36939        -0.000862     -0.001844      0.000267
      7.67692      4.98506     11.60864         0.000205     -0.000532      0.000660
      2.42608      3.04711      1.13741        -0.000966     -0.002030      0.000440
      4.52510      5.93676      2.32367        -0.000594     -0.000638      0.000389
      6.45407      3.76483      4.42732         0.000093     -0.000353     -0.001089
      8.53124      6.64019      5.60902        -0.000241      0.002238      0.001780
      4.93105      6.60359      5.84439        -0.000469     -0.000050     -0.000082
      6.03132      3.06416      0.92294         0.000182      0.000023     -0.000321
 -----------------------------------------------------------------------------------
    total drift:                               -0.002984     -0.002823      0.006484
```

Strain 5 is ε₅ = 1.5%.

```
point 1
DAV:  11    -0.592060807817E+03    0.25858E-05   -0.49907E-06  3250   0.125E-02
   1 F= -.59206081E+03 E0= -.59206081E+03  d E =-.391626-132
  in kB      -1.12108    -2.77589     0.13935     0.26895     0.64792   -10.40637
  largest force 442.4 meV/Å
point 2
DAV:  12    -0.592086587120E+03    0.38242E-06   -0.10464E-05  4720   0.116E-02
   1 F= -.59208659E+03 E0= -.59208659E+03  d E =-.101826E-92
  in kB      -0.92360    -2.35563    -1.05122     0.21052     0.20680    -2.82036
  largest force 144.9 meV/Å
point 3
DAV:  11    -0.592085653349E+03    0.55515E-06   -0.47290E-06  3750   0.165E-02
   1 F= -.59208565E+03 E0= -.59208565E+03  d E =-.694631E-86
  in kB      -0.80707    -0.54979    -1.28140     0.29762    -0.13387    -2.33460
  largest force 168.2 meV/Å
point 4
DAV:  10    -0.592090181673E+03    0.18342E-05   -0.16538E-05  4830   0.179E-02
   1 F= -.59209018E+03 E0= -.59209018E+03  d E =-.443044E-73
  in kB      -0.75585    -1.58356    -0.96067     0.38006     0.09391    -2.94328
  largest force 30.1 meV/Å
point 5
DAV:  14    -0.592090342560E+03   -0.15851E-07   -0.33592E-07  2640   0.328E-03
   1 F= -.59209034E+03 E0= -.59209034E+03  d E =-.651389E-71
  in kB      -0.96758    -1.53033    -1.27021     0.33573     0.02689    -3.29356
  largest force 32.3 meV/Å
point 6
DAV:  14    -0.592090798354E+03   -0.10343E-07   -0.18147E-07  2480   0.253E-03
   1 F= -.59209080E+03 E0= -.59209080E+03  d E =-.403871E-71
  in kB      -1.10460    -1.61545    -1.27319     0.28466     0.04878    -3.32966
  largest force 9.7 meV/Å
point 7
DAV:  14    -0.592090896049E+03   -0.17102E-07   -0.17645E-07  2490   0.244E-03
   1 F= -.59209090E+03 E0= -.59209090E+03  d E =-.292070E-72
  in kB      -1.11285    -1.79817    -1.23590     0.25987     0.10904    -3.23305
  largest force 17.7 meV/Å
point 8
DAV:  14    -0.592091079873E+03   -0.75706E-08   -0.11183E-07  2400   0.193E-03
   1 F= -.59209108E+03 E0= -.59209108E+03  d E =-.480945E-72
  in kB      -1.07394    -1.74825    -1.22280     0.28944     0.10362    -3.17093
  largest force 15.2 meV/Å
point 9
DAV:  14    -0.592091138360E+03   -0.16644E-07   -0.14803E-07  2400   0.235E-03
   1 F= -.59209114E+03 E0= -.59209114E+03  d E =-.332002E-72
  in kB      -1.00352    -1.62250    -1.20921     0.34337     0.06980    -3.17798
  largest force 11.1 meV/Å
point 10
DAV:  14    -0.592091196737E+03   -0.13632E-07   -0.13281E-07  2400   0.214E-03
   1 F= -.59209120E+03 E0= -.59209120E+03  d E =-.692528E-72
  in kB      -1.01758    -1.67852    -1.23181     0.32962     0.08409    -3.18908
  largest force 5.7 meV/Å
point 11
DAV:  14    -0.592091196777E+03   -0.31650E-09   -0.38010E-09  2160   0.340E-04
   1 F= -.59209120E+03 E0= -.59209120E+03  d E =-.154167E-71
  in kB      -1.01758    -1.67829    -1.23167     0.32960     0.08419    -3.18892
  largest force 5.7 meV/Å
```

The last point's cell, positions and forces are:

```
  volume of cell :      881.70
      direct lattice vectors                 reciprocal lattice vectors
     7.346342500  0.000218800  0.060677900     0.136265257 -0.036698503 -0.017192723
     2.271218800  8.424516300  0.018675000     0.000186884  0.118701899 -0.023054297
     2.545350900  2.767027500 14.267496800    -0.000579764  0.000000703  0.070192674

 POSITION                                       TOTAL-FORCE (eV/Angst)
 -----------------------------------------------------------------------------------
      2.62864      3.20851      7.83737         0.000634     -0.000407      0.000569
      4.70670      3.79286      9.41284        -0.000567     -0.000300     -0.000846
      6.00008      5.73970     14.11518        -0.000646     -0.000616      0.001233
      8.86455      8.68153     11.77114         0.000620     -0.000209      0.000770
      4.69493      7.48973     10.73568        -0.001013      0.003740     -0.001046
     10.94664      9.26751     13.34101        -0.000587     -0.000077     -0.000074
      6.98563      3.56186     11.64328        -0.000560     -0.001819      0.000895
      8.78615      4.87101     13.06116        -0.001100      0.000805     -0.000573
      8.87055      4.98415     10.44154         0.001624     -0.001764      0.000480
      4.78425      7.63070      8.11718         0.001307     -0.000546      0.001453
      8.90452      7.95263     14.31009        -0.000837     -0.000302     -0.000092
      6.59169      8.91065      9.55116         0.001491      0.000221     -0.001527
      0.95758      2.47232      0.44134         0.001873      0.001409      0.000704
      2.86172      1.76805      2.13416        -0.001283      0.000820     -0.000534
      4.67022      4.53344      6.87756         0.001342      0.000660      0.000033
      8.17654      7.98316      4.79588         0.001236     -0.003375      0.002632
      3.47825      6.05652      3.73787         0.000160      0.001192     -0.000047
     10.05970      7.22456      6.48978        -0.002650     -0.001399     -0.001880
      5.26201      2.66278      4.13023         0.000340     -0.000301      0.001326
      7.37719      2.97809      5.70713        -0.000790     -0.000224     -0.001290
      7.54008      3.67547      3.16798        -0.000646     -0.000365      0.000128
      3.65803      6.76370      1.20237        -0.000309     -0.000288     -0.000780
      7.55425      6.74416      7.05652         0.001248     -0.000350     -0.002269
      5.76614      7.06464      2.78994         0.000156      0.001471     -0.000935
      4.19387      2.36799     12.20438        -0.000259     -0.000469      0.000220
      9.37671     10.11264      8.97848         0.000192     -0.000271     -0.000209
      5.18519      9.32643      5.13392         0.000342     -0.000398      0.000164
      5.83580      0.39687      1.77848         0.000040      0.000283      0.000100
      8.57838     11.02247     14.22351        -0.000314     -0.000104      0.000102
      7.28015      4.24991      8.20660        -0.000205      0.000001      0.000374
      4.24932     10.44915     10.56453        -0.000214      0.000474      0.000449
      4.10138      5.06700     11.90198         0.000137      0.000410      0.000422
      6.29113      8.23231     12.97104        -0.000123      0.000349      0.000192
      4.97730      1.46457      6.96519         0.000746      0.000268     -0.000213
      2.97700      9.07804      3.42497         0.000286     -0.000511      0.000327
      8.30791      6.14237      2.11053        -0.000083     -0.000126      0.000558
      2.65575      2.81884     14.08612         0.000132     -0.000082      0.000159
      3.55039      9.66541      7.02008         0.000141     -0.000151      0.000362
      9.46624      7.41182      9.28138         0.000298      0.001140     -0.000147
      2.71867      3.58445      4.79820         0.000137     -0.000468     -0.000028
      7.92303     10.45163     10.60288         0.000170     -0.000188     -0.000344
      6.64986      9.07668      3.46929        -0.000275      0.000046     -0.000251
      9.92737      8.00238     12.90922        -0.000345      0.001100     -0.001850
      3.64432      4.47493      8.27561        -0.000733     -0.000594      0.000028
      5.81130      7.40401      9.46873        -0.002583     -0.001186      0.000564
      7.75536      5.07502     11.70932         0.000736      0.001824     -0.000168
      2.38627      3.07260      1.15950         0.000137     -0.002537     -0.000751
      4.53302      5.95550      2.39690        -0.000779     -0.001393      0.001606
      6.49206      3.77738      4.51476         0.000654     -0.000345      0.000127
      8.63027      6.65488      5.74940         0.002120      0.005202      0.001054
      5.00466      6.67516      5.91986        -0.001146      0.000492     -0.000766
      6.01612      3.04546      0.99869        -0.000254     -0.000744     -0.000416
 -----------------------------------------------------------------------------------
    total drift:                               -0.004977      0.000774      0.003075
```

Strain 5 reversed is ε₅ = −1.5%.

```
point 1
DAV:  11    -0.592060766219E+03    0.21531E-05   -0.61777E-06  3470   0.119E-02
   1 F= -.59206077E+03 E0= -.59206077E+03  d E =-.219484-100
  in kB      -1.07929     0.16498    -2.16674    -0.17587    -0.56556    10.34677
  largest force 437.9 meV/Å
point 2
DAV:  11    -0.592084763032E+03   -0.34062E-07   -0.92586E-06  4290   0.166E-02
   1 F= -.59208476E+03 E0= -.59208476E+03  d E =-.327999E-82
  in kB      -2.94873    -1.56379    -2.23513    -0.68234     0.17994     1.84536
  largest force 112.4 meV/Å
point 3
DAV:  11    -0.592085435790E+03    0.92711E-06   -0.10053E-05  4430   0.181E-02
   1 F= -.59208544E+03 E0= -.59208544E+03  d E =-.368320E-76
  in kB      -0.63007    -1.03695    -0.44898    -0.04322     0.01221     2.48377
  largest force 111.2 meV/Å
point 4
DAV:  10    -0.592089925472E+03   -0.13949E-05   -0.17377E-05  5060   0.160E-02
   1 F= -.59208993E+03 E0= -.59208993E+03  d E =-.146294E-74
  in kB      -1.24220    -0.54193    -1.00184    -0.00896    -0.01140     3.56084
  largest force 35.6 meV/Å
point 5
DAV:  14    -0.592089976737E+03   -0.54060E-07   -0.47342E-07  2640   0.413E-03
   1 F= -.59208998E+03 E0= -.59208998E+03  d E =-.981813E-73
  in kB      -2.11279    -1.13094    -1.84866    -0.34271     0.12133     3.16113
  largest force 30.1 meV/Å
point 6
DAV:  14    -0.592090713000E+03   -0.20507E-07   -0.20715E-07  2520   0.260E-03
   1 F= -.59209071E+03 E0= -.59209071E+03  d E =-.157387E-69
  in kB      -1.79382    -1.01219    -1.48436    -0.20130     0.04295     2.92828
  largest force 13.8 meV/Å
point 7
DAV:  14    -0.592090706686E+03   -0.11638E-07   -0.15339E-07  2470   0.248E-03
   1 F= -.59209071E+03 E0= -.59209071E+03  d E =-.181994E-68
  in kB      -1.51241    -0.80470    -1.22640    -0.11100     0.05779     3.07506
  largest force 16.2 meV/Å
point 8
DAV:  14    -0.592090831892E+03   -0.14224E-07   -0.14692E-07  2390   0.215E-03
   1 F= -.59209083E+03 E0= -.59209083E+03  d E =-.343875E-66
  in kB      -1.67790    -0.89190    -1.38700    -0.14528     0.08851     3.09104
  largest force 4.8 meV/Å
point 9
DAV:  14    -0.592090819524E+03   -0.16604E-07   -0.13302E-07  2400   0.201E-03
   1 F= -.59209082E+03 E0= -.59209082E+03  d E =-.258185E-65
  in kB      -1.81457    -0.97693    -1.53087    -0.19817     0.08576     3.04869
  largest force 9.6 meV/Å
point 10
DAV:  14    -0.592090869540E+03   -0.14919E-07   -0.11533E-07  2240   0.184E-03
   1 F= -.59209087E+03 E0= -.59209087E+03  d E =-.300875E-64
  in kB      -1.72061    -0.93132    -1.43836    -0.16878     0.09299     3.06000
  largest force 2.2 meV/Å
point 11
DAV:  14    -0.592090869582E+03   -0.12078E-08   -0.51320E-09  2160   0.359E-04
   1 F= -.59209087E+03 E0= -.59209087E+03  d E =-.102044E-63
  in kB      -1.72031    -0.93142    -1.43806    -0.16831     0.09333     3.06017
  largest force 2.1 meV/Å
```

The last point's cell, positions and forces are:

```
  volume of cell :      881.70
      direct lattice vectors                 reciprocal lattice vectors
     7.346258700  0.000218800 -0.049516700     0.136022684 -0.036698504 -0.015150563
     2.271194200  8.424516300 -0.015393000    -0.000158929  0.118701900 -0.023054087
     2.331612700  2.767027500 14.230919600     0.000473121  0.000000702  0.070191874

 POSITION                                       TOTAL-FORCE (eV/Angst)
 -----------------------------------------------------------------------------------
      2.54256      3.17002      7.81096         0.000718     -0.000423     -0.000161
      4.62050      3.82676      9.36955         0.000588      0.000547      0.000681
      5.74208      5.73370     14.01845        -0.000684      0.000361     -0.000200
      8.64841      8.61505     11.62893        -0.000699     -0.000727     -0.000270
      4.55356      7.48978     10.66393         0.000080     -0.000062     -0.000020
     10.74439      9.24981     13.17519         0.000033     -0.000123      0.000129
      6.91796      3.45627     11.58983         0.000610      0.001191      0.000677
      8.59281      4.98641     12.91625        -0.001034      0.000268     -0.001346
      8.68484      4.95647     10.30130        -0.000750     -0.000263     -0.000183
      4.65478      7.57537      8.04837        -0.000341     -0.000033     -0.000402
      6.37345      5.20403     -0.04020         0.000244      0.000004      0.000042
      6.40212      8.94999      9.44809         0.000533     -0.000178     -0.000210
      0.91926      2.49230      0.43779        -0.000758     -0.000716      0.000159
      2.83317      1.76012      2.08104         0.000579      0.000136      0.000453
      4.56625      4.50282      6.81667         0.000119     -0.000259      0.000264
      8.15981      8.10517      4.75263         0.000296     -0.000591      0.000588
      3.41178      6.07994      3.65087        -0.000283      0.000071     -0.000384
      9.96605      7.10975      6.38361        -0.001016     -0.000462     -0.000837
      5.19727      2.70302      4.02323         0.000082      0.000186      0.000426
      7.32531      3.00776      5.59494         0.000652      0.000266     -0.000308
      7.48601      3.69449      3.05681        -0.000197      0.000291      0.000007
      3.65539      6.81856      1.13100         0.000089      0.000542     -0.000310
      7.44042      6.73981      6.91658        -0.000131     -0.000140     -0.000741
      5.74648      7.05084      2.75544        -0.000044      0.000126      0.000155
      4.03561      2.38714     12.14815         0.000165     -0.000039     -0.000065
      9.22350     10.08592      8.82950        -0.000071      0.000100     -0.000035
      5.11715      9.33151      5.05123         0.000024     -0.000124      0.000020
      5.79539      0.39193      1.69574        -0.000142      0.000071      0.000020
      8.32705     11.01430     14.11648        -0.000295      0.000171      0.000400
      7.17448      4.23125      8.07173         0.000179     -0.000136     -0.000496
      4.10243     10.42764     10.48044         0.000135     -0.000222     -0.000271
      3.90050      5.08557     11.84179        -0.000258     -0.000051      0.000071
      6.08995      8.24230     12.89241         0.000055     -0.000072      0.000191
      4.86236      1.47512      6.90347        -0.000174     -0.000134      0.000026
      0.66729      0.66851      3.35614         0.000217      0.000201     -0.000370
      8.28438      6.14818      1.96543         0.000121      0.000199     -0.000042
      2.39345      2.85009     13.99930        -0.000597      0.000210     -0.000509
      3.42723      9.62320      6.95213        -0.000353     -0.000307     -0.000207
      9.33435      7.37952      9.14153        -0.000093     -0.000143     -0.000146
      2.65011      3.59367      4.75478         0.000044      0.000068     -0.000138
      7.77841     10.43916     10.49480         0.000121     -0.000103      0.000031
      4.33920      0.66647      3.39771         0.000212      0.000295      0.000188
      9.72211      7.97689     12.77991         0.000696     -0.000450      0.000439
      3.54065      4.46103      8.21916        -0.000342     -0.000045     -0.000343
      5.68200      7.41284      9.40535         0.000083     -0.000329      0.000266
      7.55556      5.03160     11.55997         0.001210     -0.001419      0.001078
      2.36830      3.07594      1.12056         0.000163      0.001080      0.000484
      4.49259      5.97636      2.32930         0.000064      0.000295      0.000435
      6.43721      3.80481      4.40601        -0.000213      0.000050     -0.000285
      8.51479      6.68065      5.60303         0.000702      0.000936      0.000856
      4.90811      6.64566      5.85686        -0.000225     -0.000270      0.000054
      5.99172      3.07207      0.91201        -0.000109      0.000155      0.000138
 -----------------------------------------------------------------------------------
    total drift:                               -0.003152      0.005540      0.006828
```

Strain 6 is ε₆ = 1.5%.

```
point 1
DAV:  12    -0.592072682396E+03    0.63708E-06   -0.23465E-06  3000   0.113E-02
   1 F= -.59207268E+03 E0= -.59207268E+03  d E =-.169460-100
  in kB      -3.66054    -3.70476    -0.54960    -7.55412    -1.41636     0.32429
  largest force 393.7 meV/Å
point 2
DAV:  11    -0.592092728060E+03    0.13535E-05   -0.19041E-06  3010   0.142E-02
   1 F= -.59209273E+03 E0= -.59209273E+03  d E =-.600653E-89
  in kB      -1.83150    -1.72149    -1.17345    -2.22666     0.33093     0.42897
  largest force 53.0 meV/Å
point 3
DAV:  11    -0.592094024196E+03    0.63585E-07   -0.14273E-06  2910   0.101E-02
   1 F= -.59209402E+03 E0= -.59209402E+03  d E =-.563325E-79
  in kB      -1.57896    -1.62147    -1.51555    -2.24201     0.50609     0.08905
  largest force 33.0 meV/Å
point 4
DAV:  10    -0.592094993311E+03   -0.11315E-05   -0.14040E-05  4530   0.134E-02
   1 F= -.59209499E+03 E0= -.59209499E+03  d E =-.497083E-75
  in kB      -1.68028    -1.75617    -1.47239    -2.41964     0.53950     0.12880
  largest force 17.3 meV/Å
point 5
DAV:  14    -0.592095359023E+03   -0.24113E-07   -0.25266E-07  2560   0.295E-03
   1 F= -.59209536E+03 E0= -.59209536E+03  d E =-.588559E-69
  in kB      -1.77867    -1.88504    -1.48329    -2.37493     0.65973     0.30525
  largest force 36.6 meV/Å
point 6
DAV:  14    -0.592095749161E+03   -0.30283E-07   -0.28111E-07  2640   0.324E-03
   1 F= -.59209575E+03 E0= -.59209575E+03  d E =-.482866E-67
  in kB      -1.97785    -1.98703    -1.70560    -2.16358     0.93551     0.26331
  largest force 69.0 meV/Å
point 7
DAV:  14    -0.592096140757E+03   -0.34004E-07   -0.30350E-07  2640   0.374E-03
   1 F= -.59209614E+03 E0= -.59209614E+03  d E =-.134091E-66
  in kB      -2.08790    -2.02636    -1.93524    -1.89795     1.22832     0.05175
  largest force 52.8 meV/Å
point 8
DAV:  14    -0.592096632187E+03   -0.18597E-07   -0.20258E-07  2400   0.266E-03
   1 F= -.59209663E+03 E0= -.59209663E+03  d E =-.248019E-65
  in kB      -1.71772    -1.71424    -1.62165    -1.86672     1.12642     0.18083
  largest force 29.6 meV/Å
point 9
DAV:  14    -0.592096777249E+03   -0.14559E-07   -0.26958E-07  2400   0.321E-03
   1 F= -.59209678E+03 E0= -.59209678E+03  d E =-.503161E-65
  in kB      -1.65120    -1.72237    -1.52460    -1.90414     1.11693     0.23669
  largest force 10.7 meV/Å
point 10
DAV:  14    -0.592096862908E+03   -0.11700E-07   -0.11375E-07  2400   0.198E-03
   1 F= -.59209686E+03 E0= -.59209686E+03  d E =-.417072E-64
  in kB      -1.71929    -1.76660    -1.52603    -1.92723     1.09964     0.27276
  largest force 16.2 meV/Å
point 11
DAV:  14    -0.592096945884E+03   -0.22330E-07   -0.14728E-07  2400   0.227E-03
   1 F= -.59209695E+03 E0= -.59209695E+03  d E =-.478609E-64
  in kB      -1.81762    -1.83421    -1.62659    -1.91911     1.14120     0.24643
  largest force 28.4 meV/Å
point 12
DAV:  14    -0.592096938636E+03   -0.51812E-07   -0.33682E-07  2610   0.369E-03
   1 F= -.59209694E+03 E0= -.59209694E+03  d E =-.534642E-65
  in kB      -1.96907    -1.90317    -1.77949    -1.89424     1.18186     0.19003
  largest force 33.1 meV/Å
point 13
DAV:  14    -0.592096247334E+03   -0.67885E-07   -0.43263E-07  2640   0.400E-03
   1 F= -.59209625E+03 E0= -.59209625E+03  d E =-.114718E-66
  in kB      -2.16697    -2.10799    -2.07062    -1.86213     1.30025     0.04060
  largest force 65.8 meV/Å
point 14
DAV:  14    -0.592096981587E+03   -0.53522E-07   -0.30353E-07  2640   0.312E-03
   1 F= -.59209698E+03 E0= -.59209698E+03  d E =-.146149E-65
  in kB      -1.78001    -1.76185    -1.63517    -1.88559     1.11188     0.19765
  largest force 35.2 meV/Å
point 15
DAV:  14    -0.592097011876E+03   -0.19310E-07   -0.20231E-07  2400   0.267E-03
   1 F= -.59209701E+03 E0= -.59209701E+03  d E =-.106586E-64
  in kB      -1.68411    -1.80414    -1.63046    -1.83481     1.20470     0.23924
  largest force 22.1 meV/Å
point 16
DAV:  14    -0.592097089561E+03   -0.13661E-07   -0.13909E-07  2400   0.229E-03
   1 F= -.59209709E+03 E0= -.59209709E+03  d E =-.924046E-65
  in kB      -1.75291    -1.78350    -1.62445    -1.89327     1.15480     0.20531
  largest force 9.0 meV/Å
point 17
DAV:  14    -0.592097097094E+03   -0.11845E-07   -0.13519E-07  2190   0.180E-03
   1 F= -.59209710E+03 E0= -.59209710E+03  d E =-.147115E-64
  in kB      -1.75877    -1.78447    -1.60643    -1.89389     1.13735     0.23484
  largest force 4.5 meV/Å
point 18
DAV:  14    -0.592097097136E+03   -0.86220E-09   -0.54941E-09  2130   0.410E-04
   1 F= -.59209710E+03 E0= -.59209710E+03  d E =-.157763E-64
  in kB      -1.75842    -1.78408    -1.60637    -1.89389     1.13734     0.23505
  largest force 4.4 meV/Å
```

The last point's cell, positions and forces are:

```
  volume of cell :      881.70
      direct lattice vectors                 reciprocal lattice vectors
     7.346302200  0.055316100  0.005580600     0.136419226 -0.037721649 -0.016170734
     2.334390400  8.441550300  0.001641000    -0.000876338  0.118708473 -0.023052895
     2.459234500  2.785316100 14.249208200    -0.000053327  0.000001102  0.070188326

 POSITION                                       TOTAL-FORCE (eV/Angst)
 -----------------------------------------------------------------------------------
      2.63921      3.23434      7.84238         0.000735      0.000672     -0.000186
      4.71995      3.89732      9.39192         0.000152      0.000285      0.000565
      5.88881      5.75998     14.08765        -0.000455     -0.000804     -0.000277
      8.78633      8.69145     11.68701        -0.000462      0.000291      0.001302
      4.71105      7.54900     10.71294         0.000205      0.001339      0.000107
     10.86431      9.35457     13.24030        -0.000691     -0.001741     -0.000190
      6.97411      3.56301     11.61636         0.000776      0.001144      0.000107
      8.71096      5.00846     12.98312         0.000252      0.000221     -0.000678
      8.79524      5.03795     10.36841        -0.000768      0.000499     -0.000435
      4.79322      7.57781      8.09823        -0.000005     -0.000470     -0.000696
      8.84730      8.02899     14.24696         0.000850     -0.000228      0.000121
      6.52863      9.02671      9.46313        -0.000217     -0.001902     -0.000555
      0.94178      2.43735      0.45040         0.001963      0.000759      0.001804
      2.84512      1.85732      2.17775        -0.000075      0.000056      0.000333
      4.65490      4.55880      6.83201        -0.000059     -0.000048      0.000543
      8.19876      7.94187      4.65256        -0.001423      0.003048     -0.002326
      3.51221      6.06378      3.71354         0.000971      0.001119     -0.000863
     10.10355      7.36748      6.37961         0.002550      0.001410      0.000820
      5.29129      2.66351      4.10254         0.001109      0.001549     -0.000189
      7.40869      3.01764      5.65601        -0.001254     -0.000373     -0.000444
      7.53346      3.73738      3.11812        -0.000617     -0.000341      0.000814
      3.63668      6.78416      1.17600         0.001075     -0.000675      0.000381
      7.61673      6.82833      6.99414        -0.000126     -0.000220      0.001116
      5.75456      7.13709      2.72892        -0.000523     -0.000920      0.000088
      4.12366      2.41598     12.17402         0.000031     -0.000081      0.000175
      9.38017     10.17107      8.90716         0.000284      0.000063     -0.000199
      5.25959      9.34790      5.12366        -0.000168     -0.000061     -0.000024
      5.78515      0.45380      1.70901        -0.000289     -0.000152      0.000193
      8.50401     11.09624     14.16689        -0.000028      0.000048      0.000206
      7.26869      4.30941      8.13407         0.000012     -0.000221     -0.000183
      4.24551     10.48695     10.53936         0.000275      0.000028     -0.000292
      4.03217      5.11707     11.87560         0.000121     -0.000013     -0.000033
      6.23608      8.27817     12.94717         0.000196     -0.000292     -0.000182
      5.00217      1.49176      6.91349        -0.000318     -0.000091      0.000153
      3.01599      9.09394      3.41523         0.000069      0.000195     -0.000433
      8.31648      6.22041      2.07045         0.000147     -0.000122     -0.000072
      2.50733      2.83728     14.02691        -0.000447     -0.000109     -0.000193
      3.65257      9.69565      7.05039        -0.000345     -0.000304     -0.000182
      9.47321      7.47117      9.20518        -0.000379      0.000002     -0.000510
      2.72915      3.58149      4.76170        -0.000202      0.000376      0.000228
      7.91886     10.51500     10.54109         0.000009      0.000160     -0.000197
      6.68926      9.12134      3.41679         0.000229      0.000278      0.000192
      9.86503      8.06432     12.84150         0.000555      0.000941     -0.000615
      3.63944      4.52433      8.23918        -0.000953     -0.000941     -0.000539
      5.83524      7.47280      9.45083        -0.000006      0.001402      0.000990
      7.67020      5.11567     11.62965        -0.000211     -0.001435      0.000904
      2.35270      3.10461      1.14254        -0.000617     -0.000120     -0.001819
      4.54754      5.99469      2.35581        -0.001271      0.000759      0.000588
      6.49790      3.80653      4.47561         0.000587     -0.000312     -0.000296
      8.69303      6.69721      5.68980        -0.001630     -0.003959      0.000975
      5.03413      6.70269      5.87628         0.000811     -0.000596      0.000036
      6.01070      3.09972      0.95474        -0.000427     -0.000116     -0.000133
 -----------------------------------------------------------------------------------
    total drift:                               -0.002316     -0.002205      0.005965
```

Strain 6 reversed is ε₆ = −1.5%.

```
point 1
DAV:  12    -0.592071036067E+03    0.57558E-06   -0.25569E-06  2990   0.111E-02
   1 F= -.59207104E+03 E0= -.59207104E+03  d E =-.480743-122
  in kB       1.06860     1.33019    -2.03259     7.84564     1.58301    -0.12069
  largest force 410.5 meV/Å
point 2
DAV:  11    -0.592090034324E+03    0.28231E-06   -0.19440E-06  3020   0.111E-02
   1 F= -.59209003E+03 E0= -.59209003E+03  d E =-.541817E-68
  in kB      -1.18548    -1.15033    -1.84277     2.63372     0.14502    -0.41871
  largest force 47.4 meV/Å
point 3
DAV:  11    -0.592090854635E+03    0.20414E-06   -0.19202E-06  2980   0.114E-02
   1 F= -.59209085E+03 E0= -.59209085E+03  d E =-.434899E-61
  in kB      -1.33323    -1.07387    -1.23088     2.46679    -0.22354    -0.16186
  largest force 45.5 meV/Å
point 4
DAV:   9    -0.592092460335E+03   -0.18787E-05   -0.23704E-05  5440   0.224E-02
   1 F= -.59209246E+03 E0= -.59209246E+03  d E =-.814701E-58
  in kB      -1.08168    -0.88346    -1.31486     2.70617    -0.21737    -0.14753
  largest force 17.5 meV/Å
point 5
DAV:  14    -0.592092776420E+03   -0.26408E-07   -0.19879E-07  2490   0.271E-03
   1 F= -.59209278E+03 E0= -.59209278E+03  d E =-.356631E-53
  in kB      -1.21776    -0.99500    -1.44489     2.66572    -0.22732    -0.31226
  largest force 18.5 meV/Å
point 6
DAV:  14    -0.592093136123E+03   -0.37668E-07   -0.33109E-07  2440   0.344E-03
   1 F= -.59209314E+03 E0= -.59209314E+03  d E =-.828949E-51
  in kB      -1.26593    -1.03698    -1.41792     2.54318    -0.31415    -0.27830
  largest force 23.7 meV/Å
point 7
DAV:  14    -0.592093135737E+03   -0.63228E-07   -0.40657E-07  2640   0.391E-03
   1 F= -.59209314E+03 E0= -.59209314E+03  d E =-.101054E-47
  in kB      -1.51138    -1.20725    -1.50020     2.13530    -0.60226    -0.14043
  largest force 70.7 meV/Å
point 8
DAV:  14    -0.592093575400E+03   -0.21566E-07   -0.22303E-07  2400   0.284E-03
   1 F= -.59209358E+03 E0= -.59209358E+03  d E =-.579180E-45
  in kB      -1.30877    -1.01707    -1.34328     2.21569    -0.63975    -0.12208
  largest force 20.3 meV/Å
point 9
DAV:  14    -0.592093603246E+03   -0.48258E-07   -0.42943E-07  2440   0.373E-03
   1 F= -.59209360E+03 E0= -.59209360E+03  d E =-.446151E-46
  in kB      -1.18538    -0.95517    -1.29296     2.39542    -0.51554    -0.20081
  largest force 13.3 meV/Å
point 10
DAV:  14    -0.592093654296E+03   -0.22967E-07   -0.15499E-07  2400   0.239E-03
   1 F= -.59209365E+03 E0= -.59209365E+03  d E =-.616494E-46
  in kB      -1.15775    -0.92362    -1.29551     2.40939    -0.52191    -0.16833
  largest force 11.7 meV/Å
point 11
DAV:  14    -0.592093639717E+03   -0.29533E-07   -0.28090E-07  2420   0.307E-03
   1 F= -.59209364E+03 E0= -.59209364E+03  d E =-.122098E-44
  in kB      -1.30850    -1.02265    -1.38149     2.26335    -0.60644    -0.12675
  largest force 27.1 meV/Å
point 12
DAV:  14    -0.592093752074E+03   -0.95461E-08   -0.98278E-08  2240   0.198E-03
   1 F= -.59209375E+03 E0= -.59209375E+03  d E =-.867481E-45
  in kB      -1.27763    -1.02657    -1.35048     2.29411    -0.57565    -0.14036
  largest force 13.8 meV/Å
point 13
DAV:  14    -0.592093757707E+03   -0.88185E-08   -0.14639E-07  2360   0.216E-03
   1 F= -.59209376E+03 E0= -.59209376E+03  d E =-.769517E-45
  in kB      -1.25201    -0.97542    -1.32920     2.35253    -0.55862    -0.18949
  largest force 6.1 meV/Å
point 14
DAV:  14    -0.592093797964E+03   -0.13060E-07   -0.10986E-07  2190   0.206E-03
   1 F= -.59209380E+03 E0= -.59209380E+03  d E =-.154839E-44
  in kB      -1.23205    -0.98962    -1.30827     2.32100    -0.58726    -0.14676
  largest force 2.4 meV/Å
point 15
DAV:  14    -0.592093797994E+03    0.37289E-08   -0.44551E-09  2160   0.329E-04
   1 F= -.59209380E+03 E0= -.59209380E+03  d E =-.222647E-44
  in kB      -1.23162    -0.98862    -1.30773     2.32146    -0.58748    -0.14645
  largest force 2.4 meV/Å
```

The last point's cell, positions and forces are:

```
  volume of cell :      881.70
      direct lattice vectors                 reciprocal lattice vectors
     7.346299000 -0.054878500  0.005580600     0.135868715 -0.035679487 -0.016170734
     2.208022600  8.407482300  0.001641000     0.000904293  0.118708681 -0.023052895
     2.417729100  2.748738900 14.249208200    -0.000053316  0.000000303  0.070188326

 POSITION                                       TOTAL-FORCE (eV/Angst)
 -----------------------------------------------------------------------------------
      2.52293      3.16712      7.81124        -0.000972     -0.000428     -0.000461
      4.60445      3.74433      9.38429         0.000295      0.000330      0.000243
      5.87820      5.71326     14.06848         0.000641      0.000642     -0.000342
      8.71489      8.61611     11.70406        -0.000101      0.000074     -0.000093
      4.53880      7.45203     10.68893        -0.000191      0.000174      0.000055
     10.80616      9.19244     13.26601         0.000547      0.000699      0.000446
      6.89639      3.49160     11.59685        -0.000917     -0.000757      0.000266
      8.67511      4.81925     13.00264         0.000376     -0.000112      0.000358
      8.76724      4.91612     10.38163        -0.000023      0.000094      0.000103
      4.64293      7.60389      8.06964        -0.000137     -0.000440     -0.000334
      8.75615      7.89503     14.24332        -0.000016      0.000295      0.000288
      6.44931      8.85411      9.51031         0.000749      0.001664      0.000338
      0.95108      2.55098      0.41493        -0.001346     -0.000197     -0.000744
      2.83098      1.64121      2.02789        -0.000080     -0.001798      0.000311
      4.57126      4.48678      6.85173         0.000498      0.000586     -0.000183
      8.10995      8.06237      4.84261        -0.000495      0.001075     -0.001191
      3.38985      6.04735      3.68863        -0.000722      0.000083     -0.000208
      9.93241      7.03011      6.45047         0.000628      0.000685      0.000151
      5.17381      2.67397      4.05688         0.001130     -0.000521     -0.000001
      7.28489      2.94770      5.66253        -0.000526      0.000623     -0.000736
      7.49905      3.61415      3.12404        -0.000242      0.000652      0.000441
      3.64401      6.74075      1.15982        -0.000522      0.000023     -0.000234
      7.40593      6.66998      6.98738         0.000304     -0.000530      0.001381
      5.73511      6.98243      2.79226         0.000451      0.000432     -0.000468
      4.10203      2.34187     12.17882         0.000048     -0.000420      0.000412
      9.21658     10.03616      8.90078         0.000142     -0.000387      0.000270
      5.05443      9.30362      5.07141        -0.000100     -0.000486     -0.000558
      5.84440      0.33473      1.76321        -0.000093      0.000187     -0.000417
      8.42041     10.93496     14.15797         0.000292      0.000152      0.000004
      7.18350      4.18442      8.15084         0.000236      0.000135     -0.000138
      4.09448     10.41185     10.52515        -0.000193     -0.000263      0.000735
      3.98062      5.04167     11.87090        -0.000325      0.000233      0.000173
      6.13806      8.19576     12.92015        -0.000369      0.000251      0.000947
      4.86572      1.45227      6.94446         0.000842      0.000046     -0.000733
      2.89101      9.05838      3.38931        -0.000328     -0.000471      0.000388
      8.26632      6.06034      2.01842        -0.000079      0.000154      0.000363
      2.57191      2.82987     14.08679         0.000267      0.000009      0.000415
      3.35696      9.60257      6.95235         0.000281     -0.000421      0.000376
      9.32773      7.33434      9.21261         0.000527     -0.000217      0.000050
      2.64033      3.58700      4.80432        -0.000391      0.000207     -0.000281
      7.76884     10.38842     10.54651         0.000037     -0.000303      0.000057
      6.56285      9.03206      3.42614        -0.000195     -0.000023     -0.000493
      9.77823      7.93271     12.83814        -0.001656      0.000546     -0.001674
      3.54203      4.43170      8.25026         0.000462      0.000329      0.000691
      5.65823      7.35676      9.42484        -0.000506     -0.001344      0.000375
      7.64929      5.01071     11.64739         0.000869      0.001004     -0.000156
      2.41245      3.03235      1.15018         0.001457      0.001005      0.001178
      4.47438      5.91336      2.37206        -0.000119     -0.000669     -0.000152
      6.43057      3.75402      4.45454        -0.000162     -0.001351      0.000148
      8.47310      6.62364      5.66934         0.000233     -0.001448     -0.001285
      4.88575      6.62502      5.89026        -0.000125      0.000241     -0.000268
      6.00557      3.01222      0.95035        -0.000382     -0.000044      0.000186
 -----------------------------------------------------------------------------------
    total drift:                                0.000047     -0.005684      0.005733
```

### From the stresses to their changes

With a finite basis, VASP's normal stresses carry an offset, which its energies don't, and which falls as one over the volume. It can be read from any strain that changes the volume, provided that both its cells settled and stayed in the same state. Between the two signs, Simpson's rule gives the work per volume as (σ₊ + 4σ₀ + σ₋)·ε/3, and the excess of that over the rise in energy per volume, divided by the change in relative volume, is the offset.

| strain | work (MPa) | rise in energy (MPa) | change in relative volume | offset (GPa) |
| --- | --- | --- | --- | --- |
| 1 | 2.52 | -0.46 | 0.020 | 0.149 |
| 2 | 2.57 | -0.24 | 0.020 | 0.140 |
| 3 | 2.58 | -0.36 | 0.020 | 0.147 |

Their median, 0.147 GPa, times the unstrained volume over the cell's own, is taken off every normal stress from here on. The values span 0.009 GPa. That leaves the unstrained cell with a stress of -0.007 -0.008 -0.008 -0.007 -0.004 -0.007 GPa.

Strain 1. Less the offset, the relaxed stress is 0.653 0.229 0.248 -0.019 -0.027 -0.006 GPa, and the opposite strain's -0.750 -0.266 -0.275 -0.024 0.021 -0.034. Half their difference is 0.701 0.248 0.261 0.003 -0.024 0.014 GPa. From the first points, with the atoms clamped, it is 1.463 0.502 0.702 0.001 0.001 0.158 GPa. The atoms relaxed away from where the strain put them. Taking half the difference between the two signs, the root mean square and the largest shift of each element are, in mÅ: O 25.8 and 63.5; F 11.0 and 14.3; K 16.1 and 28.3; Ca 8.9 and 9.2; Se 11.3 and 17.0; Pb 18.7 and 21.4.

Strain 2. Less the offset, the relaxed stress is 0.230 0.494 0.234 -0.037 0.023 0.017 GPa, and the opposite strain's -0.269 -0.573 -0.277 0.017 -0.027 -0.036. Half their difference is 0.250 0.533 0.255 -0.027 0.025 0.027 GPa. From the first points, with the atoms clamped, it is 0.503 1.254 0.428 -0.080 0.098 0.168 GPa. The atoms relaxed away from where the strain put them. Taking half the difference between the two signs, the root mean square and the largest shift of each element are, in mÅ: O 18.5 and 38.5; F 5.5 and 7.8; K 10.5 and 18.2; Ca 4.8 and 5.1; Se 18.2 and 29.1; Pb 11.4 and 13.6.

Strain 3. Less the offset, the relaxed stress is 0.238 0.234 0.709 -0.016 -0.015 -0.008 GPa, and the opposite strain's -0.279 -0.276 -0.783 -0.024 0.010 -0.031. Half their difference is 0.259 0.255 0.746 0.004 -0.012 0.011 GPa. From the first points, with the atoms clamped, it is 0.703 0.428 1.630 -0.127 -0.077 -0.049 GPa. The atoms relaxed away from where the strain put them. Taking half the difference between the two signs, the root mean square and the largest shift of each element are, in mÅ: O 24.3 and 54.1; F 15.2 and 17.7; K 17.4 and 42.4; Ca 7.9 and 8.6; Se 14.9 and 22.2; Pb 22.1 and 26.0.

Strain 4. Less the offset, the relaxed stress is 0.007 -0.036 -0.001 0.144 0.009 -0.123 GPa, and the opposite strain's -0.015 0.042 -0.002 -0.223 -0.005 0.052. Half their difference is 0.011 -0.039 0.001 0.183 0.007 -0.087 GPa. From the first points, with the atoms clamped, it is 0.001 -0.120 -0.190 0.656 -0.061 0.150 GPa. The atoms relaxed away from where the strain put them. Taking half the difference between the two signs, the root mean square and the largest shift of each element are, in mÅ: O 70.7 and 152.6; F 31.5 and 46.2; K 43.1 and 85.2; Ca 4.3 and 5.7; Se 37.0 and 61.3; Pb 33.3 and 34.7.

Strain 5. Less the offset, the relaxed stress is -0.045 0.021 -0.024 -0.008 0.319 -0.033 GPa, and the opposite strain's 0.025 -0.054 -0.003 -0.009 -0.306 0.017. Half their difference is -0.035 0.037 -0.010 0.000 0.312 -0.025 GPa. From the first points, with the atoms clamped, it is 0.002 0.147 -0.115 -0.061 1.038 -0.022 GPa. The atoms relaxed away from where the strain put them. Taking half the difference between the two signs, the root mean square and the largest shift of each element are, in mÅ: O 35.5 and 79.2; F 12.6 and 17.3; K 19.4 and 38.9; Ca 10.8 and 11.2; Se 17.3 and 30.5; Pb 15.3 and 16.3.

Strain 6. Less the offset, the relaxed stress is 0.029 0.032 0.014 -0.114 -0.024 0.189 GPa, and the opposite strain's -0.024 -0.048 -0.016 0.059 0.015 -0.232. Half their difference is 0.026 0.040 0.015 -0.086 -0.019 0.211 GPa. From the first points, with the atoms clamped, it is 0.236 0.252 -0.074 0.150 -0.022 0.770 GPa. The atoms relaxed away from where the strain put them. Taking half the difference between the two signs, the root mean square and the largest shift of each element are, in mÅ: O 61.2 and 155.1; F 32.4 and 45.3; K 43.3 and 92.3; Ca 7.4 and 8.5; Se 38.3 and 66.7; Pb 23.0 and 25.3.

### Checks

The energies give a second estimate of each strain's stiffness, ε·Cε/|ε|², which owes nothing to the stresses. It can be much noisier, since the number of plane waves changes in steps with the cell, and so is only a check against gross errors. The sag is the work done on a cell, by the trapezoid rule, less its rise in energy, as a mean over the two signs. It is near zero if the response is linear, and large if the atoms or electrons fell into another state.

| strain | stiffness from the stresses (GPa) | from the energies (GPa) | mean sag (meV/atom) | largest shift of an atom (mÅ) | largest stress that the fit misses (GPa) |
| --- | --- | --- | --- | --- | --- |
| 1 | 70.1 | 68.6 | 0.008 | 108.0 | 0.003 |
| 2 | 53.3 | 52.6 | 0.004 | 59.2 | 0.001 |
| 3 | 74.6 | 74.2 | 0.002 | 63.0 | 0.004 |
| 4 | 12.2 | 11.8 | 0.005 | 241.2 | 0.003 |
| 5 | 20.8 | 20.2 | 0.007 | 105.5 | 0.003 |
| 6 | 14.1 | 13.1 | 0.011 | 233.4 | 0.003 |

To test the k-mesh, strain 1's relaxed cells were calculated again on a 4×3×2 mesh, without relaxing further. Less the offset, the stress came out, in GPa, as:

```
strain 1          0.6527 0.2291 0.2472 -0.0187 -0.0269 -0.0056
strain 1 reversed -0.7498 -0.2656 -0.2750 -0.0239 0.0208 -0.0333
```

Divided by the strain's smallest component, 1%, the change in half their difference moves a constant by at most 0.03 GPa.

To test the strain's size, strain 6 was repeated at half of it.

For ε₆ = 0.75%, the points were:

```
point 1
DAV:  11    -0.592095887428E+03    0.25200E-05   -0.57078E-06  3330   0.121E-02
   1 F= -.59209589E+03 E0= -.59209589E+03  d E =-.610099-136
  in kB      -2.57113    -2.61163    -0.99887    -3.76242    -0.67947     0.16415
  largest force 198.9 meV/Å
point 2
DAV:  10    -0.592100935885E+03   -0.79730E-06   -0.19694E-05  5140   0.155E-02
   1 F= -.59210094E+03 E0= -.59210094E+03  d E =-.561400E-85
  in kB      -1.57105    -1.52476    -1.24460    -1.09983     0.13441     0.24534
  largest force 21.8 meV/Å
point 3
DAV:   9    -0.592100838140E+03    0.14283E-05   -0.17910E-05  5060   0.243E-02
   1 F= -.59210084E+03 E0= -.59210084E+03  d E =-.273947E-80
  in kB      -1.45901    -1.45002    -1.44391    -1.03069     0.33729     0.03498
  largest force 28.7 meV/Å
point 4
DAV:   9    -0.592101518290E+03   -0.52713E-06   -0.54024E-06  3400   0.131E-02
   1 F= -.59210152E+03 E0= -.59210152E+03  d E =-.125166E-74
  in kB      -1.52722    -1.57514    -1.37063    -1.25331     0.22375     0.10976
  largest force 8.5 meV/Å
point 5
DAV:  14    -0.592101538618E+03   -0.17626E-07   -0.17772E-07  2400   0.248E-03
   1 F= -.59210154E+03 E0= -.59210154E+03  d E =-.691762E-72
  in kB      -1.55962    -1.58419    -1.37646    -1.20452     0.32480     0.16938
  largest force 9.6 meV/Å
point 6
DAV:  14    -0.592101762053E+03   -0.17746E-07   -0.24361E-07  2400   0.281E-03
   1 F= -.59210176E+03 E0= -.59210176E+03  d E =-.210942E-69
  in kB      -1.56086    -1.58850    -1.47748    -1.08725     0.41480     0.11887
  largest force 14.4 meV/Å
point 7
DAV:  14    -0.592102049368E+03   -0.21748E-07   -0.20705E-07  2630   0.293E-03
   1 F= -.59210205E+03 E0= -.59210205E+03  d E =-.111058E-68
  in kB      -1.59902    -1.67230    -1.68110    -0.84591     0.65386     0.02444
  largest force 29.5 meV/Å
point 8
DAV:  14    -0.592102144216E+03   -0.25895E-07   -0.19972E-07  2640   0.284E-03
   1 F= -.59210214E+03 E0= -.59210214E+03  d E =-.297159E-68
  in kB      -1.58783    -1.67453    -1.69660    -0.69294     0.82059     0.09441
  largest force 43.6 meV/Å
point 9
DAV:  14    -0.592102240438E+03   -0.20591E-07   -0.26812E-07  2400   0.295E-03
   1 F= -.59210224E+03 E0= -.59210224E+03  d E =-.783194E-68
  in kB      -1.52788    -1.56981    -1.55095    -0.72633     0.77819     0.13425
  largest force 4.8 meV/Å
point 10
DAV:  14    -0.592102328811E+03   -0.32647E-07   -0.31659E-07  2400   0.336E-03
   1 F= -.59210233E+03 E0= -.59210233E+03  d E =-.415257E-67
  in kB      -1.43091    -1.52682    -1.42502    -0.79357     0.69902     0.21216
  largest force 14.0 meV/Å
point 11
DAV:  14    -0.592101547190E+03   -0.53606E-07   -0.37849E-07  2640   0.407E-03
   1 F= -.59210155E+03 E0= -.59210155E+03  d E =-.119027E-66
  in kB      -1.32312    -1.44787    -1.15785    -1.16890     0.29584     0.35798
  largest force 57.3 meV/Å
point 12
DAV:  14    -0.592102370244E+03   -0.96952E-08   -0.29287E-07  2640   0.352E-03
   1 F= -.59210237E+03 E0= -.59210237E+03  d E =-.463192E-67
  in kB      -1.43773    -1.53203    -1.42513    -0.84815     0.63286     0.22264
  largest force 11.0 meV/Å
point 13
DAV:  14    -0.592102422471E+03   -0.11649E-07   -0.12176E-07  2390   0.202E-03
   1 F= -.59210242E+03 E0= -.59210242E+03  d E =-.253162E-67
  in kB      -1.49806    -1.59006    -1.51329    -0.82055     0.66749     0.18990
  largest force 5.1 meV/Å
point 14
DAV:  14    -0.592102422508E+03    0.36016E-09   -0.36034E-09  2160   0.275E-04
   1 F= -.59210242E+03 E0= -.59210242E+03  d E =-.294588E-67
  in kB      -1.49820    -1.59008    -1.51331    -0.82064     0.66766     0.18983
  largest force 5.1 meV/Å
```

For ε₆ = −0.75%, the points were:

```
point 1
DAV:  11    -0.592095437923E+03    0.20507E-05   -0.88348E-06  3740   0.122E-02
   1 F= -.59209544E+03 E0= -.59209544E+03  d E =-.299868-126
  in kB      -0.22754    -0.11718    -1.76744     3.93790     0.81982    -0.05833
  largest force 202.6 meV/Å
point 2
DAV:  10    -0.592100317293E+03   -0.19130E-05   -0.24184E-05  4900   0.155E-02
   1 F= -.59210032E+03 E0= -.59210032E+03  d E =-.459643-110
  in kB      -1.26151    -1.20602    -1.54634     1.32267     0.03943    -0.22294
  largest force 16.7 meV/Å
point 3
DAV:   9    -0.592100166537E+03    0.11808E-06   -0.69942E-06  3670   0.186E-02
   1 F= -.59210017E+03 E0= -.59210017E+03  d E =-.356972E-80
  in kB      -1.23468    -1.22903    -1.27632     1.33599    -0.08107     0.09462
  largest force 25.1 meV/Å
point 4
DAV:   9    -0.592100630566E+03   -0.63485E-06   -0.68145E-06  3660   0.145E-02
   1 F= -.59210063E+03 E0= -.59210063E+03  d E =-.450146E-73
  in kB      -1.19779    -1.10298    -1.39611     1.47794    -0.02529    -0.06277
  largest force 9.5 meV/Å
point 5
DAV:  14    -0.592100674529E+03   -0.14130E-07   -0.16317E-07  2410   0.245E-03
   1 F= -.59210067E+03 E0= -.59210067E+03  d E =-.758851E-71
  in kB      -1.29324    -1.17110    -1.40040     1.41901    -0.05504    -0.13584
  largest force 7.5 meV/Å
point 6
DAV:  14    -0.592100800695E+03   -0.15079E-07   -0.12552E-07  2370   0.217E-03
   1 F= -.59210080E+03 E0= -.59210080E+03  d E =-.448021E-67
  in kB      -1.26404    -1.19713    -1.35668     1.34238    -0.11188    -0.05094
  largest force 5.3 meV/Å
point 7
DAV:  14    -0.592100883088E+03   -0.22013E-07   -0.15735E-07  2380   0.231E-03
   1 F= -.59210088E+03 E0= -.59210088E+03  d E =-.410749E-64
  in kB      -1.27189    -1.14534    -1.34614     1.31146    -0.15985    -0.04136
  largest force 5.6 meV/Å
point 8
DAV:  14    -0.592100988930E+03   -0.30759E-07   -0.36579E-07  2440   0.352E-03
   1 F= -.59210099E+03 E0= -.59210099E+03  d E =-.664341E-61
  in kB      -1.33217    -1.13615    -1.37528     1.23427    -0.21988    -0.09977
  largest force 10.9 meV/Å
point 9
DAV:  14    -0.592099664701E+03   -0.31607E-07   -0.43766E-07  2640   0.400E-03
   1 F= -.59209966E+03 E0= -.59209966E+03  d E =-.729124E-49
  in kB      -1.77434    -1.40077    -1.70308     0.88058    -0.40354    -0.37281
  largest force 114.9 meV/Å
point 10
DAV:  14    -0.592101001963E+03   -0.60423E-07   -0.69696E-07  2640   0.513E-03
   1 F= -.59210100E+03 E0= -.59210100E+03  d E =-.268107E-54
  in kB      -1.28067    -1.12594    -1.32750     1.15915    -0.30192    -0.09164
  largest force 12.3 meV/Å
point 11
DAV:  14    -0.592101040326E+03   -0.23665E-07   -0.34073E-07  2400   0.343E-03
   1 F= -.59210104E+03 E0= -.59210104E+03  d E =-.143824E-54
  in kB      -1.30300    -1.15523    -1.35140     1.20561    -0.26361    -0.10219
  largest force 4.6 meV/Å
point 12
DAV:  14    -0.592101040388E+03   -0.13024E-08   -0.45428E-09  2160   0.323E-04
   1 F= -.59210104E+03 E0= -.59210104E+03  d E =-.589203E-54
  in kB      -1.30471    -1.15664    -1.35283     1.20648    -0.26277    -0.10294
  largest force 4.5 meV/Å
```

Less the offset, the relaxed stress is 0.003 0.012 0.005 -0.067 -0.019 0.082 GPa, and the opposite strain's -0.016 -0.031 -0.012 0.026 0.010 -0.121. Half their difference is 0.010 0.022 0.008 -0.047 -0.015 0.101 GPa. Doubled, that is 0.019 0.043 0.016 -0.093 -0.029 0.203 GPa, against the whole strain's 0.026 0.040 0.015 -0.086 -0.019 0.211. The difference has a part of 0.0008 GPa that is common to the three normal stresses, and at most 0.0102 GPa besides. The first is read as noise in the pressure, which any strain would have, and over a normal strain of 1% it is 0.08 GPa in a constant. The second holds noise as well as any curvature, and over the whole strain's smallest component, 1.5%, it is 0.68 GPa.

### The tensor

A least-squares fit of a tensor with the crystal's symmetry to all these stresses has 15 to spare. It leaves at most 0.37 GPa unexplained in a constant, and a standard deviation of 0.21 GPa. With the atoms relaxed it is, in GPa:

```
    70.1     24.9     26.0      0.6     -2.4      1.6
    24.9     53.3     25.5     -2.6      2.5      2.7
    26.0     25.5     74.6      0.2     -0.9      1.0
     0.6     -2.6      0.2     12.2      0.2     -5.8
    -2.4      2.5     -0.9      0.2     20.8     -1.5
     1.6      2.7      1.0     -5.8     -1.5     14.1
```

With the atoms clamped it is:

```
   146.3     50.2     70.3      0.0      0.1     15.8
    50.2    125.4     42.8     -8.0      9.8     16.8
    70.3     42.8    163.0    -12.7     -7.7     -4.9
     0.0     -8.0    -12.7     43.7     -4.0     10.0
     0.1      9.8     -7.7     -4.0     69.2     -1.5
    15.8     16.8     -4.9     10.0     -1.5     51.3
```

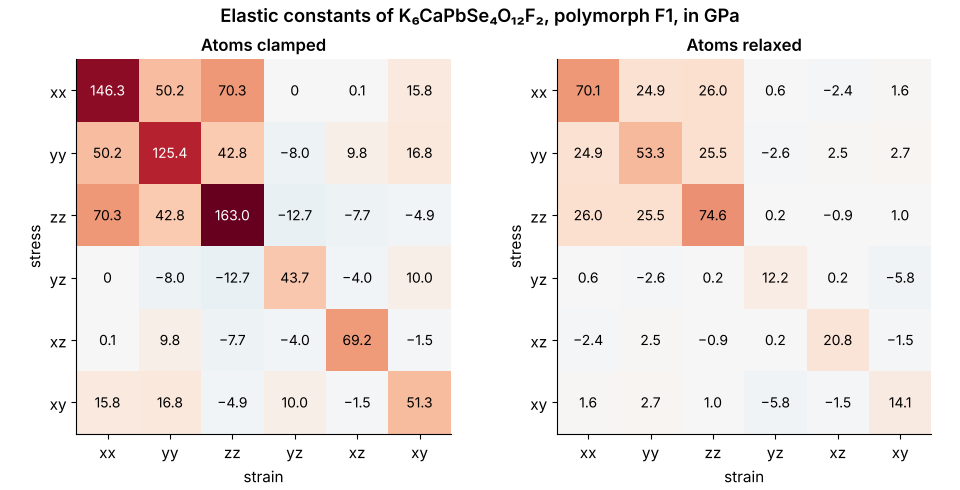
The elastic constants of polymorph F1 in GPa, with the atoms carried along by the strain (left) and after they relax (right). The atoms' own relaxation lowers the six diagonal constants by 52 to 73%.

The error bar of a constant is taken as the root of the summed squares of the fit's scatter, the change with the mesh and the change with the size of the strain, which is √(0.21² + 0.03² + 0.68²) = 0.71 GPa. A constant with an index of 1, 2 or 3 also has the noise in the pressure, which makes √(0.71² + 0.08²) = 0.72 GPa. It covers those alone, as far as the runs here test them. It leaves out the cutoff, the Fourier grids, the limit on forces, the stress left in the unstrained cell, the functional's error and the effect of temperature.

A crystal is mechanically stable if every strain costs energy, which needs all six eigenvalues to be positive in Kelvin's form, where each shear's row and column is multiplied by √2. They are 14.3, 29.1, 40.0, 43.5, 47.0 and 118.3 GPa. It is mechanically stable, since the tensor's least eigenvalue is 14.3 GPa, for a strain in the proportions ε₄ = 1, ε₅ = 0.06, ε₆ = 0.85. This tests uniform strains only. The atoms relax within each strained cell's own size and symmetry, so an unstable vibration need not show.

A strain moves atoms by up to 0.24 Å, so the softer constants may depend on the strain's size.

In 1 of the 15 cells the relaxation stopped above the limit on forces, at up to 9 meV/Å.

### A polycrystal's moduli

The compliance is the tensor's inverse. In 1/TPa it is:

```
   18.31    -6.83    -3.99    -3.08     2.65    -1.55
   -6.83    25.54    -6.39     5.12    -4.28    -1.89
   -3.99    -6.39    17.00    -1.46     1.02    -0.07
   -3.08     5.12    -1.46   102.96     0.72    41.94
    2.65    -4.28     1.02     0.72    49.26     5.86
   -1.55    -1.89    -0.07    41.94     5.86    89.58
```

Voigt's bound gives every grain the same strain. With A = C₁₁ + C₂₂ + C₃₃ = 198.1, B = C₁₂ + C₁₃ + C₂₃ = 76.4 and D = C₄₄ + C₅₅ + C₆₆ = 47.1 GPa, the bulk modulus is (A + 2B)/9 = 39.0 GPa and the shear modulus (A − B + 3D)/15 = 17.5 GPa. Reuss's bound gives every grain the same stress. The same sums of the compliance are A′ = 60.84, B′ = -17.20 and D′ = 241.81 per TPa, so the bulk modulus is 1/(A′ + 2B′) = 37.8 GPa and the shear modulus 15/(4A′ − 4B′ + 3D′) = 14.5 GPa.

Hill's means of the two bounds are K = 38.4 GPa and G = 16.0 GPa. Young's modulus is then 9KG/(3K + G) = 42.1 GPa, and Poisson's ratio (3K − 2G)/(6K + 2G) = 0.317. The universal index of anisotropy comes from the ratios of the bounds, as 5 × 17.532/14.456 + 38.976/37.825 − 6 = 1.09, where an isotropic solid has 0.

Pugh's ratio K/G is 2.40. The larger it is, the more easily the crystal shears for its resistance to compression.

### How it depends on direction

Written with four indices, C_ijkl is the entry of Voigt's matrix, and S_ijkl is that of the compliance above, halved for each of its two pairs of indices that is a shear. Along a unit vector n, Young's modulus is 1/(S_ijkl n_i n_j n_k n_l), and the linear compressibility, by which a pressure shortens that direction, is S_ijkk n_i n_j. The shear modulus and Poisson's ratio also depend on a second direction at right angles, so the table has their ranges. The squares of the three sound speeds are the eigenvalues of C_ijkl n_j n_l over the density. The directions are those of the conventional cell.

| direction | Young's modulus (GPa) | linear compressibility (1/TPa) | shear modulus (GPa) | Poisson's ratio | sound speeds (km/s) |
| --- | --- | --- | --- | --- | --- |
| [1 0 0] | 54.6 | 7.49 | 11.1 to 20.7 | 0.18 to 0.41 | 1.88, 2.33, 4.26 |
| [0 1 0] | 38.3 | 11.11 | 8.0 to 17.8 | 0.16 to 0.42 | 1.52, 2.16, 3.83 |
| [0 0 1] | 51.3 | 6.74 | 8.9 to 19.2 | 0.12 to 0.53 | 1.63, 2.27, 4.32 |
| [1 1 0] | 36.1 | 7.85 | 13.4 to 17.6 | 0.05 to 0.67 | 2.07, 2.17, 4.06 |
| [1 −1 0] | 31.8 | 12.59 | 9.7 to 20.5 | 0.07 to 0.53 | 1.72, 2.31, 3.60 |
| [1 0 1] | 45.2 | 6.52 | 7.5 to 21.8 | 0.23 to 0.47 | 1.42, 2.38, 4.19 |
| [1 0 −1] | 56.6 | 7.38 | 12.8 to 20.5 | 0.17 to 0.41 | 1.99, 2.36, 4.35 |
| [0 1 1] | 26.8 | 8.33 | 14.6 to 17.4 | 0.13 to 0.65 | 1.93, 2.22, 3.88 |
| [0 1 −1] | 41.2 | 7.21 | 13.0 to 20.7 | 0.00 to 0.70 | 2.02, 2.33, 4.24 |
| [1 1 1] | 26.9 | 7.37 | 12.0 to 21.8 | 0.19 to 0.61 | 1.80, 2.39, 3.88 |
| [1 1 −1] | 51.4 | 6.97 | 16.8 to 22.0 | 0.01 to 0.64 | 2.22, 2.41, 4.33 |
| [1 −1 1] | 36.7 | 7.54 | 9.8 to 21.5 | 0.12 to 0.61 | 1.71, 2.36, 4.11 |
| [1 −1 −1] | 34.3 | 9.42 | 13.2 to 17.2 | 0.05 to 0.63 | 2.07, 2.10, 3.97 |

Over all directions, given as Cartesian unit vectors, Young's modulus runs from 23.0 GPa along (0.42, 0.74, 0.53) to 59.5 GPa along (-0.16, 0.03, 0.99), and the linear compressibility runs from 6.50 per TPa along (0.42, 0.08, 0.90) to 12.92 per TPa along (-0.31, 0.95, 0.06). The shear modulus runs from 7.2 to 23.5 GPa, and Poisson's ratio from -0.05 to 0.74.

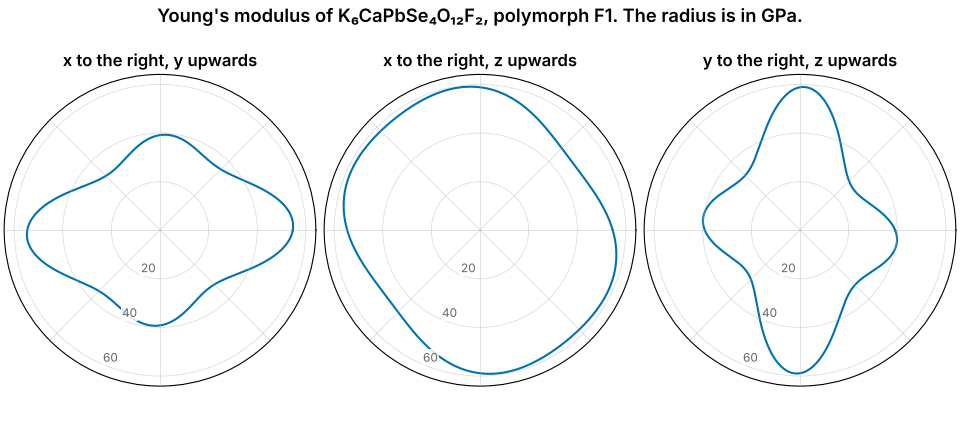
Young's modulus of polymorph F1 along each direction in the three Cartesian planes. An isotropic solid would give three equal circles. Over all directions, in these planes or not, it runs from 23.0 to 59.5 GPa.

### Sound and the Debye temperature

With the standard atomic masses, the cell's 2055.47 u in 881.75 Å³ make a density ρ of 3.871 g/cm³. In a polycrystal the longitudinal speed is √((K + 4G/3)/ρ) = 3.928 km/s and the transverse √(G/ρ) = 2.033 km/s. With these as v_l and v_t, Debye's mean speed is v = [(2/v_t³ + 1/v_l³)/3]^(−1/3) = 2.275 km/s. Averaging the single crystal's own 1/v³ over directions gives 2.249 km/s instead. With 52 atoms in the cell, Debye's wave number is k_D = (6π² N/V)^(1/3) = 1.5172 per Å, and the Debye temperature is ħ k_D v/k_B = 264 K. It governs the lattice's heat capacity at low temperatures, and ignores the optical branches.

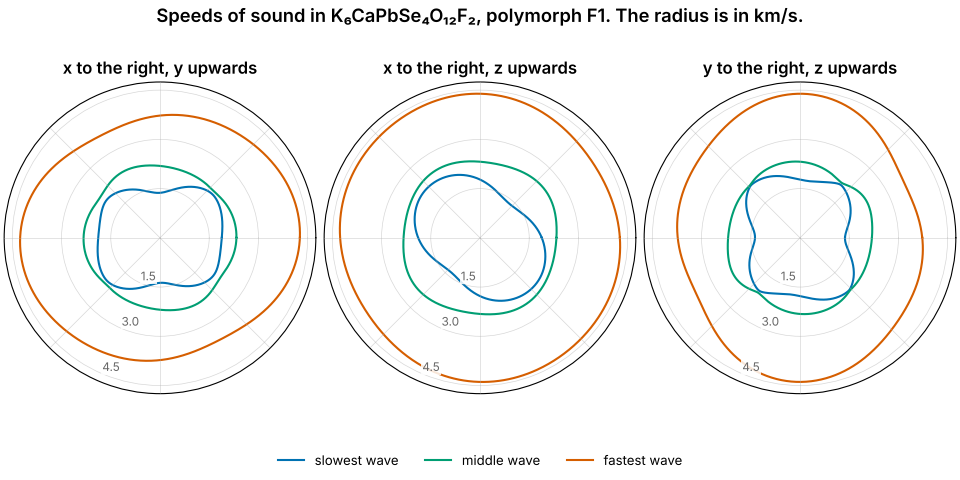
The phase speeds of the three sound waves of polymorph F1 along each direction in the three Cartesian planes. In these planes the slowest falls to 1.37 km/s, and the fastest reaches 4.40 km/s.

For error bars, the working above was repeated on 1,000 tensors. In each, every independent constant was shifted by a Gaussian draw with a standard deviation of 0.71 GPa. The noise in the pressure, 0.08 GPa, was drawn once for all the constants whose indices are both at most 3, and separately for each that has one such index. Half the range that holds the middle 68% of the results gives K = 38.4 ± 0.3 GPa, G = 16.0 ± 0.4 GPa, a Young's modulus of 42.1 ± 1.0 GPa, a Poisson's ratio of 0.317 ± 0.005, a longitudinal speed of 3.93 ± 0.02 km/s, a transverse speed of 2.03 ± 0.03 km/s and a Debye temperature of 264 ± 4 K. These leave out the uncertainty of Hill's mean itself, which the bounds put within ±0.6 GPa for K and ±1.5 GPa for G.

### Films

A film that is held to a substrate has an equal strain e in its plane and no stress on its faces. Its energy per volume is M e², where M is the plane's biaxial modulus, and its strain along the normal is proportional to e. The tensor gives these for the low-index planes:

| plane | biaxial modulus (GPa) | normal strain over e | energy at a misfit of 2% (meV/atom) |
| --- | --- | --- | --- |
| (1 0 0) | 72.7 | -0.75 | 3.1 |
| (0 1 0) | 73.9 | -0.93 | 3.1 |
| (0 0 1) | 68.6 | -0.69 | 2.9 |
| (1 1 0) | 68.1 | -0.76 | 2.9 |
| (1 0 1) | 65.0 | -0.87 | 2.8 |
| (1 0 −1) | 72.5 | -0.71 | 3.1 |
| (1 −1 0) | 65.5 | -1.06 | 2.8 |
| (0 1 1) | 59.2 | -1.14 | 2.5 |
| (0 1 −1) | 60.7 | -0.99 | 2.6 |
| (1 1 1) | 55.8 | -1.00 | 2.4 |
| (1 1 −1) | 68.8 | -0.71 | 2.9 |
| (1 −1 1) | 57.0 | -1.15 | 2.4 |
| (1 −1 −1) | 71.1 | -0.95 | 3.0 |

### How far to trust it

These are the constants of a perfect crystal at 0 K without vibrations. Warming usually softens a crystal, and pores soften a polycrystal much more. No error bar here covers the functional's own error. The cell has no centre of inversion, so a strain may polarise it. These constants are at zero electric field, and the sound speeds leave out the stiffening that such a polarisation would bring.

## Ideal strength of K6CaPbSe4O12F2, polymorph F1

The ideal strength is the highest stress that a perfect crystal bears before it gives way. A real one fails at its flaws far sooner, but the ideal strength sets the limit, and shows which bonds go first and whether shear or tension is the easier way to fail.

This polymorph has several orderings, and the values are for one of them: F1-3, 52 atoms in P1, standing for 70% of the weight at 300 K.

The settings and the unstrained structure are those of the elastic constants: VASP with plane waves up to 600 eV and r²SCAN+rVV10, in a cell of 52 atoms with a 3×2×2 k-mesh. There is no spin polarisation or spin–orbit coupling. A load is applied in steps, each to the last one's relaxed cell. One strain is imposed, and the other five and the atoms relax until those stresses match the unstrained cell's, to forces under 10 meV/Å, or 20 after eight points. A relaxation starts from a guess in the open learned potential PET-OMat, where that stays near the start. That guess could break a bond too soon, so where the stress falls by over 3% straight after its highest, the step is done again without it. A load ends once its stress has fallen by about 2% from its highest, or after twelve steps, or at a step that doesn't settle. So only the first peak is found, which may be a slip or a change of structure rather than a fracture. The first pull is across the most widely spaced planes. The shear slides the most widely spaced planes along their shortest repeat, in one sense only. The cell keeps whatever symmetry the load leaves it, so a weaker way of failing that breaks that symmetry, or needs a larger cell, would be missed. The numbers of k-points and of points in the Fourier grids stay as they were, so along a stretch the k-mesh gets finer and the grids coarser.

For each point the listings have VASP's last cycle, its energy in eV and its stress, and then the largest force. The stress is in kbar, in the order xx, yy, zz, xy, yz, zx, and is positive in compression. In the tables it is multiplied by −0.1 and resolved on the load. It is the true stress, and the strain is the engineering one. Normal stresses first have the finite basis's offset taken off, which is 0.147 GPa, with tension positive, times the unstrained volume over the cell's own. The unstrained cell keeps a stress of -0.007 -0.008 -0.008 -0.007 -0.004 -0.007 GPa, with tension positive and in the order xx, yy, zz, yz, xz, xy. Indices are the conventional cell's, and Cartesian directions refer to the frame that has x along a and y in the plane of a and b. The unstrained cell's last point was:

```
DAV:  14    -0.592103553305E+03    0.19281E-09   -0.48164E-09  2160   0.331E-04
   1 F= -.59210355E+03 E0= -.59210355E+03  d E =-.217877E-65
  in kB      -1.40004    -1.38990    -1.38451     0.06506     0.06638     0.03660
```

Gaps are followed on the k-mesh alone, whose points are in the calculated cell's reciprocal vectors, so the true one may be smaller.

The levels, in eV, are:

```
on the mesh  k = 0.3333 0.5000 0.0000  highest filled 1.8716  lowest empty 6.4753
on the mesh  k = 0.0000 0.5000 0.5000  highest filled 1.8292  lowest empty 6.3174
```

The gap is 6.3174 − 1.8716 = 4.4458 eV.

### The pull across (0 0 1)

In Cartesian axes the pull is along (0.00, 0.00, 1.00). Each step adds a strain of 4% to the last cell.

Step 1:

```
point 1
DAV:  11    -0.591441834896E+03    0.15305E-05   -0.59957E-06  3390   0.109E-02
   1 F= -.59144183E+03 E0= -.59144183E+03  d E =-.430677E-61
  in kB     -25.33419   -16.73210   -59.12166     1.57740     5.05531     2.03227
  largest force 1153.5 meV/Å
point 2
DAV:  13    -0.591856239561E+03   -0.47353E-06   -0.23953E-06  2940   0.125E-02
   1 F= -.59185624E+03 E0= -.59185624E+03  d E =-.186311E-35
  in kB      -2.08783    -3.45713   -22.93687     0.15786     0.24623    -0.32189
  largest force 118.2 meV/Å
point 3
DAV:  12    -0.591868172573E+03    0.68770E-06   -0.13479E-05  4440   0.202E-02
   1 F= -.59186817E+03 E0= -.59186817E+03  d E =-.288706E-39
  in kB      -2.06387    -1.83226   -21.88852    -0.46598     0.10643     0.27401
  largest force 148.9 meV/Å
point 4
DAV:  10    -0.591870311328E+03    0.26606E-06   -0.14320E-05  4760   0.151E-02
   1 F= -.59187031E+03 E0= -.59187031E+03  d E =-.192363E-37
  in kB      -0.89822    -0.81438   -21.68332     0.23160     0.00939     0.12894
  largest force 73.7 meV/Å
point 5
DAV:   9    -0.591871376160E+03    0.23306E-05   -0.52889E-06  3540   0.164E-02
   1 F= -.59187138E+03 E0= -.59187138E+03  d E =-.583572E-33
  in kB      -1.39594    -1.42912   -21.81873     0.10531     0.04983    -0.04146
  largest force 17.8 meV/Å
point 6
DAV:  10    -0.591871593046E+03    0.20064E-06   -0.62281E-06  3140   0.126E-02
   1 F= -.59187159E+03 E0= -.59187159E+03  d E =-.899754E-31
  in kB      -1.49942    -1.48556   -21.69268     0.04723     0.10030    -0.00426
  largest force 24.0 meV/Å
point 7
DAV:  10    -0.591871847607E+03    0.12631E-06   -0.61076E-06  3480   0.114E-02
   1 F= -.59187185E+03 E0= -.59187185E+03  d E =-.734040E-31
  in kB      -1.57519    -1.50099   -21.61141     0.01178     0.13816    -0.01823
  largest force 60.3 meV/Å
point 8
DAV:   7    -0.591872055652E+03    0.21589E-05   -0.84020E-06  4070   0.129E-02
   1 F= -.59187206E+03 E0= -.59187206E+03  d E =-.489037E-30
  in kB      -1.44279    -1.41485   -21.60098     0.06495     0.03957     0.05733
  largest force 9.6 meV/Å
point 9
DAV:  11    -0.591863245554E+03    0.96059E-06   -0.38161E-06  3410   0.156E-02
   1 F= -.59186325E+03 E0= -.59186325E+03  d E =-.142006E-35
  in kB      -0.63379    -0.81880   -21.74929     0.26906    -0.37897     0.22339
  largest force 301.0 meV/Å
point 10
DAV:  11    -0.591872161452E+03   -0.69859E-06   -0.23643E-06  3130   0.112E-02
   1 F= -.59187216E+03 E0= -.59187216E+03  d E =-.227172E-30
  in kB      -1.26334    -1.24832   -21.57794     0.12779     0.01119     0.06583
  largest force 19.8 meV/Å
```

The last point's cell, positions and forces are:

```
  volume of cell :      896.37
      direct lattice vectors                 reciprocal lattice vectors
     7.283505828  0.017474874  0.020625629     0.137430986 -0.037500996 -0.015711608
     2.271565056  8.311250030  0.032031686    -0.000225218  0.120467245 -0.022533826
     2.454047062  2.779077581 14.832595455    -0.000190620 -0.000208007  0.067489595

 POSITION                                       TOTAL-FORCE (eV/Angst)
 -----------------------------------------------------------------------------------
      2.58344      3.16578      8.24419        -0.003359     -0.004582      0.000168
      4.65968      3.83864      9.79350         0.004113      0.000403      0.006318
      5.92266      5.70976     14.73926         0.007505     -0.001787     -0.002887
      8.70848      8.55822     12.19764        -0.001873     -0.000276     -0.001181
      4.62638      7.43971     11.06178        -0.002426      0.001411      0.002747
     10.78922      9.23451     13.74023        -0.000447      0.002658     -0.001707
      6.83211      3.56807     12.13393        -0.006872     -0.010904      0.001135
      8.63091      4.87879     13.56309         0.005092      0.001355      0.012309
      8.74238      4.96096     10.92519         0.002978      0.000258     -0.001471
      4.73843      7.53861      8.42483        -0.004566     -0.001732     -0.010254
      8.76710      7.93077     14.77547        -0.001716     -0.000180      0.002702
      6.54399      8.83040      9.86167         0.004560      0.006496     -0.000614
      0.97047      2.42155      0.45151        -0.011467     -0.002072     -0.002670
      2.84009      1.79274      2.22249        -0.000137      0.000627      0.000513
      4.60864      4.47552      7.21908         0.001067      0.001546     -0.004507
      8.09138      7.87331      4.95610        -0.006190      0.009653     -0.012320
      3.41935      6.01807      3.83404         0.002270     -0.000571     -0.000928
      9.93936      7.18328      6.72659         0.012395      0.006953      0.007160
      5.21009      2.64059      4.30965         0.001730      0.001084      0.000631
      7.31833      3.01780      5.88761         0.001049     -0.001349      0.001781
      7.49020      3.62578      3.31342         0.000162     -0.000426     -0.002774
      3.61131      6.63184      1.26277        -0.002208      0.001776     -0.003129
      7.43282      6.69606      7.24309        -0.006196      0.001056      0.006347
      5.71018      6.99854      2.85412         0.001710      0.002806     -0.001370
      6.33959     10.67925     12.65523        -0.001360     -0.000572      0.000535
      9.30323     10.03543      9.36443         0.001053      0.001070      0.000107
      5.13583      9.21208      5.32236         0.000184      0.000366      0.000421
      5.77869      0.42136      1.83529         0.000259      0.000655     -0.001149
      8.46452     10.93634     14.79375        -0.000899      0.000114      0.000774
      7.20342      4.24495      8.51691        -0.001598      0.000142     -0.000353
      4.18266     10.34746     10.99442        -0.001069     -0.000635      0.002079
      4.00700      5.03791     12.35263         0.005958     -0.001403      0.003724
      6.16855      8.15915     13.46816         0.001143      0.001632      0.001682
      4.89188      1.47313      7.20064         0.000023     -0.001749     -0.000834
      2.95489      8.96820      3.57636         0.000972      0.001159     -0.003652
      8.23775      6.07285      2.20610         0.000739      0.000836     -0.003236
      2.57261      2.80496     14.63777         0.000111     -0.001684      0.000614
      3.50070      9.58322      7.31839        -0.000566      0.000099     -0.000248
      9.36040      7.36485      9.63608        -0.002554      0.000831     -0.000318
      2.68022      3.56453      4.94157        -0.001342     -0.000350     -0.000970
      7.82351     10.35649     11.01185        -0.000480     -0.000224      0.000241
      6.59634      8.97528      3.59832         0.000092      0.000610     -0.000558
      9.78134      7.94545     13.36475         0.003337     -0.005085      0.003113
      3.58926      4.45505      8.62594        -0.000298      0.007939     -0.001796
      5.74869      7.33258      9.80023         0.002666     -0.010143      0.003267
      7.61975      5.07032     12.18651        -0.000837      0.012709     -0.001724
      2.36737      3.05517      1.19687         0.000679      0.005605      0.007515
      4.47829      5.87687      2.50189        -0.001803     -0.004579      0.004033
      6.43997      3.76636      4.65308        -0.001933     -0.000866     -0.000901
      8.54129      6.58340      5.95711         0.001653     -0.019318     -0.004165
      4.95622      6.60023      6.21419         0.000445      0.001872      0.006526
      5.95721      3.02863      0.94887        -0.001752     -0.003235     -0.010727
 -----------------------------------------------------------------------------------
    total drift:                               -0.001764     -0.009000     -0.002974
```

The levels, in eV, are:

```
on the mesh  k = 0.3333 0.5000 0.0000  highest filled 1.7648  lowest empty 6.3406
on the mesh  k = 0.0000 0.5000 0.5000  highest filled 1.7331  lowest empty 6.2176
```

The gap is 6.2176 − 1.7648 = 4.4528 eV.

Step 2:

```
point 1
DAV:  12    -0.590794924460E+03    0.22380E-05   -0.32707E-06  3000   0.127E-02
   1 F= -.59079492E+03 E0= -.59079492E+03  d E =-.527175E-49
  in kB     -23.86677   -16.11563   -75.10857     1.84873     5.95067     1.45419
  largest force 1077.0 meV/Å
point 2
DAV:  13    -0.591241293393E+03   -0.12493E-05   -0.22765E-05  5490   0.207E-02
   1 F= -.59124129E+03 E0= -.59124129E+03  d E =-.117036E-28
  in kB      -1.59395    -3.29755   -37.20403     0.06248     0.56087    -0.08539
  largest force 126.3 meV/Å
point 3
DAV:  13    -0.591255849593E+03    0.42801E-06   -0.23084E-06  2950   0.144E-02
   1 F= -.59125585E+03 E0= -.59125585E+03  d E =-.513083E-38
  in kB      -1.84728    -1.89302   -34.00121    -0.72105     0.37586     0.07554
  largest force 198.8 meV/Å
point 4
DAV:  11    -0.591269581733E+03    0.36599E-06   -0.61408E-06  3510   0.170E-02
   1 F= -.59126958E+03 E0= -.59126958E+03  d E =-.943397E-43
  in kB      -1.57312    -1.08373   -35.25330     0.32075     0.18384    -0.04722
  largest force 147.2 meV/Å
point 5
DAV:  10    -0.591274176542E+03   -0.10248E-05   -0.17292E-05  4890   0.165E-02
   1 F= -.59127418E+03 E0= -.59127418E+03  d E =-.192464E-39
  in kB      -1.58096    -1.53174   -35.01788     0.21914     0.20618    -0.17959
  largest force 75.8 meV/Å
point 6
DAV:  10    -0.591277754429E+03    0.24811E-05   -0.20291E-05  4980   0.203E-02
   1 F= -.59127775E+03 E0= -.59127775E+03  d E =-.964883E-40
  in kB      -2.06266    -2.12328   -34.75867     0.02565     0.36889    -0.55851
  largest force 195.3 meV/Å
point 7
DAV:  11    -0.591281768744E+03    0.10234E-05   -0.24839E-06  3060   0.120E-02
   1 F= -.59128177E+03 E0= -.59128177E+03  d E =-.401449E-40
  in kB      -2.10062    -2.09709   -34.24797    -0.18521     0.08968    -0.45222
  largest force 132.7 meV/Å
point 8
DAV:  12    -0.591285335988E+03   -0.12818E-05   -0.32489E-06  3260   0.893E-03
   1 F= -.59128534E+03 E0= -.59128534E+03  d E =-.302734E-41
  in kB      -3.37437    -2.82979   -34.95373    -0.70596    -0.19827    -0.87190
  largest force 298.9 meV/Å
point 9
DAV:  10    -0.591284591015E+03    0.15164E-05   -0.21935E-05  5140   0.185E-02
   1 F= -.59128459E+03 E0= -.59128459E+03  d E =-.273027E-40
  in kB      -0.64246    -0.59699   -33.13319    -0.25023    -1.25130     0.88434
  largest force 491.5 meV/Å
point 10
DAV:  10    -0.591290968333E+03   -0.12341E-05   -0.19232E-05  4920   0.157E-02
   1 F= -.59129097E+03 E0= -.59129097E+03  d E =-.405232E-37
  in kB      -1.28020    -1.22749   -33.18825     0.24306    -0.22543    -0.25086
  largest force 86.6 meV/Å
point 11
DAV:  10    -0.591294079847E+03   -0.11949E-05   -0.21730E-05  4910   0.159E-02
   1 F= -.59129408E+03 E0= -.59129408E+03  d E =-.883184E-37
  in kB      -1.48058    -1.40948   -33.54662     0.10764    -0.18837    -0.14459
  largest force 49.4 meV/Å
point 12
DAV:   8    -0.591296764979E+03   -0.40083E-06   -0.15841E-05  4880   0.215E-02
   1 F= -.59129676E+03 E0= -.59129676E+03  d E =-.101743E-35
  in kB      -1.54323    -1.42056   -33.95692     0.06648    -0.13240    -0.01455
  largest force 30.1 meV/Å
point 13
DAV:  10    -0.591299436182E+03    0.12949E-05   -0.34305E-06  3160   0.126E-02
   1 F= -.59129944E+03 E0= -.59129944E+03  d E =-.132946E-34
  in kB      -1.64065    -1.41913   -34.39637     0.08964     0.06822     0.02730
  largest force 145.7 meV/Å
point 14
DAV:  11    -0.591301724564E+03   -0.86657E-08   -0.11153E-05  4660   0.112E-02
   1 F= -.59130172E+03 E0= -.59130172E+03  d E =-.143478E-34
  in kB      -2.38817    -2.11215   -35.33258    -0.25884     0.12089    -0.11905
  largest force 318.0 meV/Å
point 15
DAV:  11    -0.591305904068E+03   -0.16979E-05   -0.19147E-05  5470   0.179E-02
   1 F= -.59130590E+03 E0= -.59130590E+03  d E =-.892155E-35
  in kB      -2.76681    -2.58693   -35.76530    -0.53243     0.40105    -0.19391
  largest force 444.5 meV/Å
point 16
DAV:  11    -0.591310032057E+03    0.23167E-06   -0.15374E-06  2890   0.102E-02
   1 F= -.59131003E+03 E0= -.59131003E+03  d E =-.354909E-29
  in kB      -1.29281    -1.29827   -34.64820    -0.09591     0.30217     0.64123
  largest force 257.2 meV/Å
point 17
DAV:  10    -0.591307798657E+03    0.13244E-05   -0.24833E-05  5620   0.222E-02
   1 F= -.59130780E+03 E0= -.59130780E+03  d E =-.246540E-23
  in kB       0.02194    -0.23991   -33.56399     0.24018    -0.26033     1.11846
  largest force 523.4 meV/Å
point 18
DAV:  11    -0.591318364633E+03    0.13753E-05   -0.87088E-06  4320   0.134E-02
   1 F= -.59131836E+03 E0= -.59131836E+03  d E =-.568389E-29
  in kB      -0.83030    -0.98170   -33.65541     0.21237    -0.10552     0.56051
  largest force 100.4 meV/Å
```

The last point's cell, positions and forces are:

```
  volume of cell :      903.41
      direct lattice vectors                 reciprocal lattice vectors
     7.154860437  0.099679576 -0.017375745     0.140280242 -0.039357967 -0.013676245
     2.324885463  8.229316203  0.164251324    -0.001764263  0.122489965 -0.023786368
     2.359145736  3.036249749 15.460450924     0.000176402 -0.001345563  0.064918502

 POSITION                                       TOTAL-FORCE (eV/Angst)
 -----------------------------------------------------------------------------------
      2.53107      3.29976      8.82840        -0.021384     -0.028321      0.001616
      4.60397      4.15473     10.27237         0.008530     -0.005140      0.015418
      5.68474      5.84695     15.42270        -0.012192     -0.004547      0.013738
      8.55239      8.65034     12.73634         0.001236     -0.007786      0.010653
      4.54534      7.59189     11.47904        -0.008687     -0.003457      0.004314
     10.62353      9.48875     14.19274        -0.012395     -0.012524      0.004794
      6.64616      3.82185     12.67641        -0.003215     -0.003396     -0.003777
      8.42662      5.12110     14.18440        -0.001546      0.006408      0.023651
      8.60453      5.20350     11.53272         0.012468      0.003571     -0.015257
      4.72333      7.66706      8.82527         0.007321      0.004336      0.013155
      8.66339      8.16730     15.35847         0.011139      0.005347     -0.008760
      6.50628      8.96739     10.33255        -0.003959     -0.002651      0.000289
      0.96855      2.04429      0.86045        -0.042415     -0.050554      0.014077
      3.00956      2.34402      2.56183        -0.005189      0.018803     -0.023010
      4.47861      4.62403      7.65041        -0.001423      0.001104     -0.001375
      7.78883      7.42316      4.98870        -0.009632     -0.025685     -0.008674
      3.40069      6.07300      3.95682         0.007280     -0.002585      0.008998
      9.82529      7.71186      6.69202         0.021838      0.031486     -0.008630
      5.35214      2.43581      4.80444        -0.008960     -0.024898     -0.005820
      7.29372      3.52268      6.24571         0.038008     -0.002256      0.041176
      7.38371      3.67893      3.59014        -0.009063     -0.000503      0.006779
      3.50296      6.23908      1.30584        -0.048047      0.005682     -0.069569
      7.46588      6.94486      7.58379         0.008994      0.006514      0.005814
      5.44187      7.31208      2.76047         0.034872      0.075774     -0.017031
      6.26745     10.79713     13.26362        -0.002285     -0.001246      0.007939
      6.87627      1.99854      9.73673         0.004592      0.000666      0.000889
      5.14937      9.20667      5.67373        -0.000907      0.009215      0.000617
      5.63684      0.54604      1.86955         0.003538      0.000666      0.001858
      8.36632     11.13191     15.46513        -0.003216     -0.003997     -0.000786
      7.07430      4.50668      8.91099         0.002717     -0.000931      0.000724
      4.15330     10.45856     11.60546         0.000186      0.003017     -0.012917
      3.94582      5.20271     12.84780        -0.006458     -0.001954     -0.004910
      6.07710      8.28870     14.09604        -0.002018     -0.002638      0.001167
      4.79275      1.65729      7.54124         0.001156      0.004874      0.005626
      2.98018      8.94099      3.86207         0.000822     -0.001825      0.008438
      8.08893      6.10701      2.48814         0.007237     -0.001687      0.005890
      4.79922     11.15220     15.40450        -0.009030     -0.001021     -0.006899
      1.20357      1.54232      7.62386         0.002461      0.000043      0.000805
      9.20453      7.59397     10.16324         0.005431     -0.001801     -0.001729
      2.70164      3.64933      5.06218        -0.003695     -0.000299     -0.001787
      7.73498     10.51394     11.58365         0.001455     -0.003109     -0.002366
      6.55757      8.99259      3.85692         0.001492      0.005410      0.006965
      9.65140      8.14773     13.93657        -0.001617      0.015816     -0.002199
      3.49622      4.64519      9.07613         0.015710      0.028863     -0.015010
      5.69476      7.47819     10.24677        -0.002084      0.009992     -0.016391
      7.45504      5.31261     12.76473        -0.000850     -0.004074      0.014883
      2.24354      3.10602      1.25474         0.058097      0.016083      0.006849
      4.47494      5.90992      2.64699        -0.000756     -0.078265      0.062901
      6.31584      3.84351      4.90584        -0.021419      0.030476     -0.049239
      8.54867      6.65202      6.29216        -0.014525      0.006914      0.011976
      4.97122      6.76163      6.60096         0.003299     -0.007688     -0.004674
      5.81814      2.99477      0.95475        -0.002911     -0.006221     -0.021189
 -----------------------------------------------------------------------------------
    total drift:                                0.001253      0.007957     -0.003161
```

The levels, in eV, are:

```
on the mesh  k = 0.3333 0.5000 0.0000  highest filled 1.8052  lowest empty 6.1956
on the mesh  k = 0.0000 0.5000 0.5000  highest filled 1.7310  lowest empty 6.1628
```

The gap is 6.1628 − 1.8052 = 4.3576 eV.

The table follows the longest of each kind of bond that the unstrained crystal has, which are the contacts within 1.2 times an atom's nearest distance and under 1 Å longer than the sum of the covalent radii, or else under 1.1 times that sum, counting only a cation's distances to anions. Together, the steps are:

| strain (%) | stress (GPa) | energy (meV/atom) | volume (Å³/atom) | space group | gap on the mesh (eV) | longest Ca–F (Å) | longest Ca–O (Å) | longest K–F (Å) | longest K–O (Å) | longest Pb–F (Å) | longest Pb–O (Å) | longest Se–O (Å) |
| --- | --- | --- | --- | --- | --- | --- | --- | --- | --- | --- | --- | --- |
| 0.00 | -0.008 | 0.00 | 16.957 | P1 | 4.446 | 2.246 | 2.319 | 2.896 | 3.257 | 2.794 | 2.824 | 1.737 |
| 4.00 | 2.013 | 4.45 | 17.238 | P1 | 4.453 | 2.274 | 2.329 | 3.031 | 3.353 | 2.766 | 2.892 | 1.738 |
| 8.16 | 3.222 | 15.10 | 17.373 | P1 | 4.358 | 2.311 | 2.339 | 3.060 | 3.786 | 2.621 | 3.152 | 1.732 |

At step 2 the atoms were still moving when the relaxation stopped, with a force of 100 meV/Å, so that row is no relaxed state. In the relaxed steps the other five stresses stay within 0.012 GPa of the unstrained cell's. The first step's rise in stress over its strain is 50.5 GPa, where the elastic tensor, calculated separately, gives 58.8 for a very small one. The work of a step is the mean of stress times volume at its two ends, times its logarithmic strain, summed over the components. Up to step 1 that comes to 4.3 meV per atom, against a rise in energy of 4.4.

The stress was at its highest in the last relaxed step, and the next step did not settle, so that stress, 2.01 GPa at a strain of 4.0%, is only a lower bound on this path's strength.

### The shear on (0 0 −1) along [1 0 0]

In Cartesian axes the plane's normal is (0.00, 0.00, -1.00), and the side that it faces slides along (1.00, 0.00, 0.00). Each step adds a strain of 5.3% to the last cell.

Step 1:

```
point 1
DAV:  11    -0.591567282219E+03    0.23134E-05   -0.87065E-06  3820   0.118E-02
   1 F= -.59156728E+03 E0= -.59156728E+03  d E =-.118737-118
  in kB       0.48524     4.82886    -0.23287    -0.81294    -2.32085    36.29062
  largest force 1550.1 meV/Å
point 2
DAV:  12    -0.591915896061E+03   -0.22893E-06   -0.12830E-05  4820   0.144E-02
   1 F= -.59191590E+03 E0= -.59191590E+03  d E =-.501974E-77
  in kB      -1.45063    -1.09840    -1.87967    -0.89848    -0.34359    10.15863
  largest force 203.6 meV/Å
point 3
DAV:  11    -0.591908090488E+03    0.10814E-05   -0.18617E-05  4870   0.208E-02
   1 F= -.59190809E+03 E0= -.59190809E+03  d E =-.371328E-67
  in kB      -2.64097    -2.46085     1.11337     0.14210     0.42537     9.33793
  largest force 216.8 meV/Å
point 4
DAV:  12    -0.591940605202E+03   -0.43966E-06   -0.35650E-06  3320   0.106E-02
   1 F= -.59194061E+03 E0= -.59194061E+03  d E =-.104603E-61
  in kB      -1.70259    -1.13745    -1.83391    -0.36027    -0.47223    11.50742
  largest force 65.8 meV/Å
point 5
DAV:  11    -0.591952734077E+03   -0.13687E-06   -0.18121E-06  3000   0.106E-02
   1 F= -.59195273E+03 E0= -.59195273E+03  d E =-.108299E-50
  in kB      -2.86943    -2.14312    -2.42963    -0.25395     0.05203    10.25219
  largest force 148.3 meV/Å
point 6
DAV:  11    -0.591950630794E+03    0.85069E-06   -0.30099E-06  3160   0.141E-02
   1 F= -.59195063E+03 E0= -.59195063E+03  d E =-.739204E-45
  in kB      -1.66957    -2.12493    -2.50336    -0.01542     0.44583     8.99721
  largest force 160.1 meV/Å
point 7
DAV:  10    -0.591957174836E+03    0.24209E-06   -0.11935E-05  4510   0.150E-02
   1 F= -.59195717E+03 E0= -.59195717E+03  d E =-.890684E-44
  in kB      -1.33201    -1.16697    -1.18845     0.09672     0.13663     9.89581
  largest force 34.5 meV/Å
point 8
DAV:  10    -0.591958966133E+03   -0.40024E-06   -0.13172E-05  4400   0.132E-02
   1 F= -.59195897E+03 E0= -.59195897E+03  d E =-.221716E-40
  in kB      -1.22393    -1.29467    -1.39888     0.17481     0.13971     9.47981
  largest force 31.2 meV/Å
point 9
DAV:   9    -0.591959075511E+03    0.83730E-06   -0.92908E-06  3720   0.180E-02
   1 F= -.59195908E+03 E0= -.59195908E+03  d E =-.150203E-39
  in kB      -1.61109    -1.57569    -1.58607     0.02978     0.08938     9.33713
  largest force 42.1 meV/Å
point 10
DAV:   9    -0.591959313327E+03    0.43699E-07   -0.41307E-06  3040   0.140E-02
   1 F= -.59195931E+03 E0= -.59195931E+03  d E =-.486662E-39
  in kB      -1.42484    -1.37803    -1.41952     0.08862     0.05317     9.51096
  largest force 12.2 meV/Å
point 11
DAV:   7    -0.591959566012E+03    0.18544E-05   -0.50982E-06  3500   0.127E-02
   1 F= -.59195957E+03 E0= -.59195957E+03  d E =-.187290E-38
  in kB      -1.54403    -1.43369    -1.39953     0.01965    -0.00245     9.44009
  largest force 14.1 meV/Å
point 12
DAV:   7    -0.591959733873E+03    0.55277E-06   -0.13651E-05  4630   0.154E-02
   1 F= -.59195973E+03 E0= -.59195973E+03  d E =-.607041E-38
  in kB      -1.56538    -1.44016    -1.37005    -0.00992    -0.02950     9.34331
  largest force 16.6 meV/Å
point 13
DAV:   9    -0.591959763610E+03   -0.60772E-06   -0.59384E-06  3390   0.143E-02
   1 F= -.59195976E+03 E0= -.59195976E+03  d E =-.314510E-37
  in kB      -1.54113    -1.43317    -1.35799    -0.01836    -0.04176     9.20525
  largest force 26.8 meV/Å
point 14
DAV:   7    -0.591959987938E+03    0.33571E-06   -0.60220E-06  3600   0.128E-02
   1 F= -.59195999E+03 E0= -.59195999E+03  d E =-.728551E-37
  in kB      -1.28390    -1.29931    -1.32890     0.08529     0.06349     9.26102
  largest force 27.3 meV/Å
point 15
DAV:  10    -0.591958136097E+03    0.24666E-05   -0.33070E-06  3140   0.138E-02
   1 F= -.59195814E+03 E0= -.59195814E+03  d E =-.838769E-37
  in kB      -1.11888    -1.24669    -1.21065     0.10959     0.18615     9.37291
  largest force 53.8 meV/Å
point 16
DAV:   9    -0.591960059505E+03    0.17059E-05   -0.11304E-05  4210   0.231E-02
   1 F= -.59196006E+03 E0= -.59196006E+03  d E =-.127015E-36
  in kB      -1.36364    -1.41956    -1.31151     0.07707     0.05844     9.33021
  largest force 9.2 meV/Å
```

The last point's cell, positions and forces are:

```
  volume of cell :      883.05
      direct lattice vectors                 reciprocal lattice vectors
     7.316343709 -0.025425551  0.005558100     0.136562002 -0.035985892 -0.008906717
     2.232533302  8.471108367  0.004358815     0.000427445  0.117947547 -0.023111374
     1.662082375  2.783660041 14.236986335    -0.000053444 -0.000022062  0.070250137

 POSITION                                       TOTAL-FORCE (eV/Angst)
 -----------------------------------------------------------------------------------
      2.19415      3.16312      7.83105        -0.005016     -0.001990     -0.000485
      4.23594      3.87775      9.42637         0.006373     -0.003034      0.000266
      5.03306      5.79238     14.05585        -0.004204      0.000861      0.001630
      7.98465      8.59165     11.66930        -0.000891     -0.000083     -0.001545
      4.04514      7.54144     10.69243        -0.002814     -0.000752      0.001658
     10.04556      9.26799     13.25911         0.003328     -0.001532      0.001278
      6.46844      3.34892     11.69580         0.001416      0.006539      0.001093
      7.92934      5.11312     12.95083        -0.000867     -0.001801     -0.001928
      8.12727      4.93186     10.35527         0.000220      0.000992     -0.000870
      4.23263      7.52791      8.08596        -0.004155      0.005417     -0.006203
      6.32293      5.22397      0.01058         0.000824      0.000312      0.001957
      5.82455      9.07727      9.46073         0.003395      0.000966      0.002215
      0.86369      2.57528      0.42822         0.000645     -0.002101      0.000127
      2.72082      1.65550      2.01181        -0.002741      0.007982      0.000260
      4.22753      4.49840      6.85805         0.001856      0.000132     -0.001776
      7.93667      8.26921      4.92635         0.004156      0.001150      0.003897
      3.20168      6.11534      3.63713        -0.000400      0.000294     -0.001034
      2.28666      7.00802      6.47378        -0.002239     -0.004715     -0.000071
      4.95573      2.74775      4.00436        -0.001958      0.000117     -0.000777
      7.04022      3.01070      5.65258        -0.002383      0.002655      0.003800
      7.30526      3.69955      3.12933        -0.001345      0.003508     -0.002474
      3.57855      6.90000      1.14960         0.000224      0.000727      0.003798
      7.05768      6.76380      6.94493        -0.001245      0.000401     -0.004829
      5.60442      7.05220      2.87177         0.001104      0.000456      0.000319
      3.47430      2.42802     12.16644         0.001328     -0.000877      0.001366
      8.72975     10.09182      8.89353        -0.000280      0.000678     -0.002207
      4.84116      9.39050      5.07212        -0.000839      0.000533     -0.000319
      5.68848      0.35398      1.75778         0.001595     -0.000683      0.001724
      7.59028     11.04102     14.19017        -0.000908     -0.000340      0.001300
      6.78994      4.21491      8.08416         0.000385      0.000011     -0.004002
      3.58112     10.48146     10.48754         0.000052     -0.001354     -0.001936
      3.30399      5.14424     11.85779         0.001000     -0.000833      0.002557
      5.42072      8.31277     12.96054        -0.001188     -0.000165     -0.000940
      4.51073      1.50165      6.94678        -0.001918     -0.001289      0.000300
      0.52862      0.66414      3.33148         0.002155     -0.000173     -0.002025
      8.14532      6.15002      2.00827        -0.000522      0.000041     -0.001420
      1.69109      2.91556     13.96227         0.000903     -0.000396      0.000722
      3.04761      9.61920      6.96228        -0.004087      0.001037     -0.004355
      8.85968      7.36045      9.20834        -0.001796     -0.001535     -0.002509
      2.40389      3.62457      4.78746         0.001447     -0.000798      0.000151
      7.24082     10.47893     10.55739         0.001202      0.000203      0.001268
      4.17941      0.66371      3.43949         0.000197      0.000597     -0.000443
      9.03807      7.98605     12.85754         0.002078      0.001065      0.001307
      3.16884      4.47222      8.24067        -0.007497      0.001853     -0.000515
      5.22239      7.49007      9.47579         0.001443     -0.006473      0.002207
      6.94377      4.97809     11.56762         0.002150     -0.006480      0.002999
      2.32300      3.06027      1.15318         0.004960     -0.006206      0.000942
      4.34461      6.01706      2.36627         0.001244      0.000425     -0.000611
      6.20337      3.82185      4.43764         0.007512      0.002145      0.001134
      8.14875      6.74220      5.63963        -0.000939      0.003808      0.003300
      4.58910      6.64045      5.90392        -0.003773     -0.000524      0.001393
      5.90214      3.09857      0.94533         0.000815     -0.000773     -0.001695
 -----------------------------------------------------------------------------------
    total drift:                               -0.002300      0.000627     -0.004766
```

The levels, in eV, are:

```
on the mesh  k = 0.3333 0.5000 0.5000  highest filled 1.8960  lowest empty 6.4416
on the mesh  k = 0.0000 0.5000 0.0000  highest filled 1.8034  lowest empty 6.3440
```

The gap is 6.3440 − 1.8960 = 4.4480 eV.

Step 2:

```
point 1
DAV:  12    -0.591158118579E+03    0.37406E-07   -0.29124E-06  3060   0.115E-02
   1 F= -.59115812E+03 E0= -.59115812E+03  d E =-.912386E-50
  in kB       1.42740     4.87545     2.87213    -0.39704    -1.07687    45.01359
  largest force 1590.2 meV/Å
point 2
DAV:  13    -0.591548424223E+03    0.77759E-06   -0.25065E-06  3000   0.146E-02
   1 F= -.59154842E+03 E0= -.59154842E+03  d E =-.609454E-34
  in kB      -1.12218    -1.94400    -1.01491    -0.89009    -0.35591    17.60803
  largest force 228.4 meV/Å
point 3
DAV:  12    -0.591527251816E+03   -0.98585E-06   -0.24796E-05  5090   0.175E-02
   1 F= -.59152725E+03 E0= -.59152725E+03  d E =-.265458E-31
  in kB      -2.90051    -1.67199    -0.20253     0.53933     0.57638    16.97277
  largest force 205.4 meV/Å
point 4
DAV:  11    -0.591564515588E+03    0.52478E-07   -0.17876E-05  4980   0.174E-02
   1 F= -.59156452E+03 E0= -.59156452E+03  d E =-.430873E-28
  in kB      -1.40806    -0.98162    -1.69226    -0.18855    -0.29959    18.22795
  largest force 45.0 meV/Å
point 5
DAV:  11    -0.591567513305E+03    0.13029E-06   -0.13731E-06  2940   0.103E-02
   1 F= -.59156751E+03 E0= -.59156751E+03  d E =-.650180E-26
  in kB      -2.76690    -1.98907    -2.42341     0.05726     0.08149    17.19926
  largest force 147.5 meV/Å
point 6
DAV:  10    -0.591570057675E+03    0.20775E-06   -0.65743E-06  3630   0.132E-02
   1 F= -.59157006E+03 E0= -.59157006E+03  d E =-.497069E-24
  in kB      -1.53882    -1.53887    -1.79744     0.16496     0.23072    16.70341
  largest force 135.0 meV/Å
point 7
DAV:  10    -0.591569636369E+03   -0.66263E-06   -0.12521E-05  4580   0.142E-02
   1 F= -.59156964E+03 E0= -.59156964E+03  d E =-.305620E-22
  in kB      -0.90180    -0.99802    -0.66580     0.14296     0.02378    17.08103
  largest force 92.2 meV/Å
point 8
DAV:  10    -0.591571743072E+03    0.21910E-05   -0.53326E-06  3380   0.127E-02
   1 F= -.59157174E+03 E0= -.59157174E+03  d E =-.594149E-23
  in kB      -1.48343    -1.34936    -1.54460     0.11154     0.04793    17.18287
  largest force 25.4 meV/Å
point 9
DAV:   9    -0.591572657449E+03   -0.11680E-06   -0.43216E-06  3140   0.130E-02
   1 F= -.59157266E+03 E0= -.59157266E+03  d E =-.335658E-22
  in kB      -1.52634    -1.33448    -1.34880     0.10243     0.04174    17.10502
  largest force 40.6 meV/Å
point 10
DAV:   9    -0.591573055433E+03   -0.17683E-06   -0.82627E-06  3680   0.166E-02
   1 F= -.59157306E+03 E0= -.59157306E+03  d E =-.427435E-22
  in kB      -1.31837    -1.39635    -1.18433     0.06689     0.01274    16.95902
  largest force 39.5 meV/Å
point 11
DAV:   9    -0.591573872590E+03    0.14538E-05   -0.16796E-05  5010   0.191E-02
   1 F= -.59157387E+03 E0= -.59157387E+03  d E =-.306249E-21
  in kB      -1.29787    -1.35507    -0.95816     0.06098     0.00862    16.89217
  largest force 27.6 meV/Å
point 12
DAV:  10    -0.591575253806E+03   -0.57763E-06   -0.17542E-05  5460   0.168E-02
   1 F= -.59157525E+03 E0= -.59157525E+03  d E =-.141831E-19
  in kB      -1.48427    -1.40726    -1.11034     0.06683     0.07776    16.81227
  largest force 109.8 meV/Å
point 13
DAV:   9    -0.591576281364E+03    0.22150E-05   -0.16463E-05  4400   0.215E-02
   1 F= -.59157628E+03 E0= -.59157628E+03  d E =-.216313E-19
  in kB      -1.56972    -1.49936    -1.35621     0.03599     0.09252    16.88817
  largest force 85.5 meV/Å
point 14
DAV:  10    -0.591577860192E+03   -0.43941E-06   -0.17957E-05  5430   0.181E-02
   1 F= -.59157786E+03 E0= -.59157786E+03  d E =-.307896E-20
  in kB      -1.71118    -1.49187    -1.60010     0.11665     0.02395    16.85721
  largest force 47.6 meV/Å
point 15
DAV:   9    -0.591578892969E+03   -0.14265E-06   -0.90638E-06  4050   0.216E-02
   1 F= -.59157889E+03 E0= -.59157889E+03  d E =-.910341E-20
  in kB      -1.58528    -1.42816    -1.50014     0.07277     0.07091    16.87691
  largest force 42.7 meV/Å
point 16
DAV:  10    -0.591579681327E+03   -0.62868E-06   -0.12406E-05  4380   0.145E-02
   1 F= -.59157968E+03 E0= -.59157968E+03  d E =-.117899E-18
  in kB      -1.53900    -1.43876    -1.43288     0.06900     0.16351    16.74186
  largest force 63.8 meV/Å
point 17
DAV:   9    -0.591580468647E+03   -0.87469E-06   -0.67392E-06  3510   0.146E-02
   1 F= -.59158047E+03 E0= -.59158047E+03  d E =-.189203E-20
  in kB      -1.50576    -1.50899    -1.49950     0.09938     0.11458    16.66533
  largest force 77.6 meV/Å
point 18
DAV:   9    -0.591580888995E+03    0.77641E-06   -0.79623E-06  3680   0.194E-02
   1 F= -.59158089E+03 E0= -.59158089E+03  d E =-.112917E-19
  in kB      -1.63113    -1.28661    -1.41961     0.07842     0.06492    16.79705
  largest force 29.4 meV/Å
```

The last point's cell, positions and forces are:

```
  volume of cell :      885.71
      direct lattice vectors                 reciprocal lattice vectors
     7.289336080 -0.045626821  0.005561385     0.136966281 -0.035416613 -0.001653960
     2.200903468  8.511691437 -0.003458032     0.000751625  0.117281786 -0.022952880
     0.891818242  2.783378596 14.251367202    -0.000053267  0.000042279  0.070163782

 POSITION                                       TOTAL-FORCE (eV/Angst)
 -----------------------------------------------------------------------------------
      1.79393      3.13618      7.83761         0.003314     -0.004230     -0.007634
      3.79088      3.85737      9.48381         0.002447      0.000561      0.000900
      4.16393      5.86204     14.06622        -0.003957     -0.001214      0.000678
      7.28195      8.53578     11.67541        -0.009478     -0.000231      0.007673
      3.44481      7.55913     10.67593         0.002155      0.000279     -0.002620
      9.28216      9.22805     13.33912        -0.001954      0.000142      0.001112
      5.97358      3.23375     11.76140        -0.003928      0.003499      0.003475
      7.15097      5.22748     12.93653        -0.000091      0.004155      0.001817
      7.51744      4.89562     10.37386        -0.003165      0.000989      0.000613
      3.67048      7.56919      8.07007         0.015229      0.004709      0.006144
      6.28493      5.22163      0.01480         0.001557     -0.001337     -0.000960
      5.23997      9.10625      9.47213         0.000390     -0.010022     -0.001073
      0.78343      2.58343      0.49166         0.014875     -0.005607     -0.000521
      2.68464      1.58178      1.92755         0.002364     -0.004986      0.000675
      3.86273      4.49086      6.92488         0.000871      0.001374     -0.001911
      7.78790      8.42639      5.07564         0.007346      0.022684      0.003620
      2.99203      6.14931      3.55992         0.002419      0.001988     -0.002832
      1.79555      6.63772      6.45980        -0.015077     -0.007332      0.005279
      4.70437      2.81280      3.97455         0.007086     -0.001373     -0.004391
      6.77197      3.13783      5.64849        -0.013134      0.008329      0.008483
      7.06501      3.77805      3.12590        -0.001415     -0.001037      0.001297
      3.54223      7.01097      1.13023        -0.002651     -0.000300      0.006635
      6.55132      6.91144      6.90079         0.025533     -0.008786     -0.011760
      5.44934      7.09301      2.98723        -0.000613     -0.001167     -0.006088
      2.85591      2.43788     12.16262        -0.000798      0.000007      0.000230
      8.18402     10.08068      8.88890        -0.000925     -0.000167      0.000862
      4.56079      9.46039      5.03160        -0.001201     -0.001014      0.000027
      7.78433      8.82716      1.79757        -0.000225     -0.002869      0.001411
      6.78284     11.05454     14.21913        -0.003781      0.002418      0.002935
      6.37110      4.21247      8.05279         0.000298     -0.003962     -0.002771
      3.03716     10.52066     10.40971        -0.003443      0.001487      0.001658
      2.63658      5.16831     11.85912        -0.002387      0.000402     -0.003987
      4.67156      8.35745     12.98679        -0.000838      0.000084     -0.000970
      4.03221      1.46603      7.02458         0.000294      0.001911     -0.000083
      2.65948      9.12688      3.21445        -0.000144      0.000724     -0.000291
      8.00094      6.16501      1.99378         0.001106     -0.001859     -0.002419
      8.17763      2.90323     13.89550        -0.002354     -0.000559     -0.000621
      9.82966      9.58455      6.85618         0.001162      0.003590      0.001131
      8.29154      7.34102      9.20415         0.001603     -0.001451     -0.001504
      2.12653      3.68903      4.82147         0.004810      0.000388     -0.000486
      6.67160     10.46825     10.58868        -0.001674      0.002679     -0.001703
      4.05227      0.68682      3.48644        -0.000132     -0.002473      0.000376
      8.28514      7.94730     12.91344         0.007020     -0.001951     -0.004014
      2.75253      4.45092      8.27185        -0.004235      0.004758      0.001038
      4.64108      7.51934      9.47744        -0.009976      0.007232     -0.004580
      6.26851      4.89848     11.52458        -0.001090     -0.007662     -0.005266
      2.26716      3.04226      1.18165        -0.014951      0.012081     -0.002857
      4.21865      6.08233      2.36509         0.006403      0.003191      0.001781
      5.93192      3.90517      4.41154         0.006656     -0.006933      0.000216
      7.65113      6.80678      5.59707        -0.010805     -0.009277      0.006486
      4.14371      6.62970      5.93034         0.002222      0.000114      0.001648
      5.80812      3.11571      0.94481        -0.002734     -0.001976      0.003138
 -----------------------------------------------------------------------------------
    total drift:                               -0.001566     -0.003860     -0.003649
```

The levels, in eV, are:

```
on the mesh  k = 0.3333 0.5000 0.5000  highest filled 1.9134  lowest empty 6.2896
on the mesh  k = 0.0000 0.0000 0.0000  highest filled 1.7996  lowest empty 6.2544
```

The gap is 6.2544 − 1.9134 = 4.3410 eV.

Step 3:

```
point 1
DAV:  12    -0.590572544606E+03    0.14662E-06   -0.51205E-06  3200   0.105E-02
   1 F= -.59057254E+03 E0= -.59057254E+03  d E =-.380313E-51
  in kB       1.83281     5.30894     5.36012    -0.49502    -0.53697    51.37122
  largest force 1562.1 meV/Å
point 2
DAV:  12    -0.590963186449E+03   -0.10550E-05   -0.21504E-05  5270   0.170E-02
   1 F= -.59096319E+03 E0= -.59096319E+03  d E =-.113700E-28
  in kB      -0.33135    -1.14484     0.04569    -0.18762    -0.38339    24.38499
  largest force 190.5 meV/Å
point 3
DAV:  12    -0.590955155965E+03   -0.13074E-05   -0.13133E-05  4840   0.135E-02
   1 F= -.59095516E+03 E0= -.59095516E+03  d E =-.827394E-49
  in kB      -2.46498    -1.01804     0.03396     0.59957     0.62690    22.74823
  largest force 298.9 meV/Å
point 4
DAV:  11    -0.590982113976E+03    0.16797E-05   -0.84583E-06  4180   0.211E-02
   1 F= -.59098211E+03 E0= -.59098211E+03  d E =-.320805E-51
  in kB      -1.78187    -0.73604    -1.43270     0.15395    -0.17471    24.53178
  largest force 94.3 meV/Å
point 5
DAV:  10    -0.590992649323E+03   -0.50407E-06   -0.78545E-06  4120   0.150E-02
   1 F= -.59099265E+03 E0= -.59099265E+03  d E =-.282626E-46
  in kB      -2.48981    -1.25366    -1.86766     0.28159     0.09224    23.68027
  largest force 182.1 meV/Å
point 6
DAV:  10    -0.591005521636E+03    0.61919E-06   -0.18313E-05  5610   0.205E-02
   1 F= -.59100552E+03 E0= -.59100552E+03  d E =-.846666E-48
  in kB      -2.41499    -1.69822    -2.30482     0.14088     0.31831    22.57399
  largest force 215.8 meV/Å
point 7
DAV:  11    -0.591009695458E+03    0.70772E-06   -0.50886E-06  3480   0.136E-02
   1 F= -.59100970E+03 E0= -.59100970E+03  d E =-.166131E-44
  in kB      -3.69710    -2.07497    -2.36195     0.46342     0.85648    21.54437
  largest force 368.0 meV/Å
point 8
DAV:  11    -0.591015220740E+03    0.75169E-06   -0.17749E-06  2990   0.101E-02
   1 F= -.59101522E+03 E0= -.59101522E+03  d E =-.431069E-49
  in kB      -1.69847    -1.83311    -1.75836    -0.27631     0.36134    21.97257
  largest force 109.4 meV/Å
point 9
DAV:  11    -0.591008941109E+03    0.10917E-05   -0.43699E-06  3320   0.143E-02
   1 F= -.59100894E+03 E0= -.59100894E+03  d E =-.184215E-18
  in kB      -1.05538    -1.95658    -1.16548     0.20679     0.01458    21.79975
  largest force 327.9 meV/Å
point 10
DAV:  11    -0.591021195394E+03    0.70289E-06   -0.22431E-06  3060   0.132E-02
   1 F= -.59102120E+03 E0= -.59102120E+03  d E =-.118725E-46
  in kB      -1.41011    -1.36521    -1.37002     0.06349     0.17109    21.89671
  largest force 53.9 meV/Å
point 11
DAV:  10    -0.591022411325E+03   -0.79171E-06   -0.15649E-05  4840   0.148E-02
   1 F= -.59102241E+03 E0= -.59102241E+03  d E =-.238907E-50
  in kB      -1.61959    -1.35732    -1.28819     0.14871     0.11180    21.72983
  largest force 121.4 meV/Å
point 12
DAV:   9    -0.591022624580E+03    0.17422E-05   -0.20056E-05  5130   0.256E-02
   1 F= -.59102262E+03 E0= -.59102262E+03  d E =-.957848E-50
  in kB      -1.53597    -1.48288    -1.22397     0.18676     0.02881    21.72362
  largest force 59.6 meV/Å
point 13
DAV:   9    -0.591023082961E+03    0.14996E-05   -0.16024E-05  5040   0.196E-02
   1 F= -.59102308E+03 E0= -.59102308E+03  d E =-.971735E-49
  in kB      -1.39811    -1.35807    -1.38545     0.04664     0.00562    21.77378
  largest force 44.6 meV/Å
point 14
DAV:  10    -0.591023228937E+03   -0.35470E-08   -0.88496E-06  3880   0.145E-02
   1 F= -.59102323E+03 E0= -.59102323E+03  d E =-.153010E-50
  in kB      -1.63988    -1.44828    -1.39837     0.19106     0.13939    21.68685
  largest force 128.7 meV/Å
point 15
DAV:   8    -0.591023578451E+03    0.22171E-05   -0.89874E-06  3960   0.169E-02
   1 F= -.59102358E+03 E0= -.59102358E+03  d E =-.191902E-50
  in kB      -1.28092    -1.29740    -1.21368     0.09440     0.05272    21.73027
  largest force 25.6 meV/Å
point 16
DAV:   9    -0.591023623313E+03    0.35444E-06   -0.14212E-05  4600   0.185E-02
   1 F= -.59102362E+03 E0= -.59102362E+03  d E =-.192044E-50
  in kB      -1.58355    -1.33792    -1.23001     0.12334    -0.02994    21.61224
  largest force 88.9 meV/Å
point 17
DAV:  10    -0.591023976291E+03   -0.20400E-06   -0.29199E-06  2960   0.114E-02
   1 F= -.59102398E+03 E0= -.59102398E+03  d E =-.946180E-51
  in kB      -1.41832    -1.38850    -1.33479     0.10690     0.05910    21.72333
  largest force 11.1 meV/Å
```

The last point's cell, positions and forces are:

```
  volume of cell :      891.23
      direct lattice vectors                 reciprocal lattice vectors
     7.225850712 -0.061477517  0.005400378     0.138093002 -0.034640637  0.005733647
     2.164220867  8.630441982  0.017484335     0.001001403  0.115664773 -0.023184518
     0.124724169  2.858509416 14.266146996    -0.000053502 -0.000128644  0.070122255

 POSITION                                       TOTAL-FORCE (eV/Angst)
 -----------------------------------------------------------------------------------
      1.42046      3.22708      7.81790        -0.000361     -0.003669      0.003830
      3.33145      3.95766      9.53577         0.003524      0.002151     -0.001261
      3.28940      6.13019     14.15958        -0.001055     -0.002504      0.002967
      6.44590      8.62912     11.70231         0.003229      0.000005     -0.002259
      2.83062      7.75963     10.70153         0.000666     -0.001472      0.000962
      8.37919      9.41058     13.39113         0.000156      0.001065      0.001610
      5.34484      3.28137     11.78297         0.000402     -0.002050     -0.000367
      6.34403      5.37282     12.94818        -0.001438      0.000019      0.000973
      6.88594      4.97201     10.42211         0.002256     -0.001029      0.002376
      3.03410      7.63508      8.09936        -0.005991     -0.001241     -0.002160
      6.19395      5.25072      0.03572        -0.001288      0.002830     -0.000294
      4.55596      9.32492      9.39486         0.003007      0.001554     -0.001086
      0.71542      2.61087      0.58373        -0.002373      0.002115      0.001937
      2.67343      1.48067      1.79254        -0.005276      0.008973      0.002727
      3.50916      4.61426      6.98802        -0.002999     -0.001175     -0.001751
      7.59274      8.50133      5.20105         0.000824     -0.001090     -0.000635
      2.84029      6.21627      3.54481         0.002778     -0.001593      0.000327
      1.33075      6.28632      6.26058        -0.000584     -0.006662     -0.004772
      4.39615      2.89441      3.87231         0.001164     -0.000021     -0.001492
      6.35071      3.15514      5.66535         0.000311      0.000590      0.001102
      6.79279      3.89826      3.18191         0.002246      0.000777     -0.000015
      3.41875      7.09776      1.13264        -0.002587     -0.004695     -0.001395
      6.16760      7.08099      6.97199         0.002431      0.002107      0.001352
      5.27401      7.23568      3.01858        -0.000089      0.001599     -0.004088
      2.20444      2.52393     12.15719        -0.000315     -0.001113     -0.000008
      7.60820     10.21089      8.96533        -0.000435      0.002619     -0.000529
      2.17518      1.01442      4.99306        -0.000015     -0.000766     -0.000068
      7.65405      8.90550      1.86539         0.000030      0.000890     -0.000551
      5.98413     11.15974     14.26652         0.001320      0.000769     -0.001767
      5.98453      4.31458      8.02105        -0.002004      0.003199      0.002984
      0.27889      2.13546     10.41722        -0.001784     -0.003544      0.002075
      1.99837      5.30449     11.89689         0.001862     -0.001314     -0.002466
      3.85278      8.54646     13.05474        -0.000489     -0.001879      0.000576
      3.69706      1.53485      7.01692         0.002255     -0.000457     -0.001457
      2.60231      9.13952      3.16759        -0.002020      0.001936      0.001954
      7.82113      6.23055      2.02888         0.001971      0.002099     -0.000890
      7.35548      2.99130     13.88433         0.002026      0.001264      0.001612
      2.22534      9.84584      6.90666        -0.000211      0.001168      0.000776
      7.65570      7.47146      9.28448         0.001032      0.001527      0.003141
      1.82232      3.77413      4.85478        -0.000020      0.000121     -0.002647
      6.01922     10.62083     10.62049        -0.000926      0.000298     -0.001316
      3.93843      0.69763      3.50402        -0.000039     -0.001114     -0.001317
      7.44673      8.08159     12.96511         0.000153     -0.000311     -0.000048
      2.33824      4.55327      8.29202         0.000765      0.000692     -0.000063
      4.02319      7.71472      9.50028         0.001659     -0.003282      0.001956
      5.56898      4.95349     11.50014        -0.002623      0.000825     -0.002033
      2.20918      3.02535      1.27487         0.003208     -0.009729     -0.004316
      4.09481      6.18096      2.37698        -0.001110      0.001565      0.002461
      5.59383      3.97463      4.40972        -0.001882      0.002894      0.000529
      7.15247      6.88945      5.58860         0.000037      0.002795      0.002160
      3.66868      6.72737      5.98378        -0.002944     -0.000302      0.000233
      5.68806      3.14368      0.95372         0.001546      0.002566      0.000431
 -----------------------------------------------------------------------------------
    total drift:                                0.006216      0.007099      0.002294
```

The levels, in eV, are:

```
on the mesh  k = 0.3333 0.5000 0.5000  highest filled 1.8571  lowest empty 6.0839
on the mesh  k = 0.0000 0.0000 0.0000  highest filled 1.7997  lowest empty 6.0779
```

The gap is 6.0779 − 1.8571 = 4.2208 eV.

Step 4:

```
point 1
DAV:  12    -0.589891005828E+03   -0.28787E-06   -0.37020E-06  3100   0.123E-02
   1 F= -.58989101E+03 E0= -.58989101E+03  d E =-.241359E-24
  in kB       1.90061     5.34777     6.36210    -0.61689     0.28342    54.40705
  largest force 1528.3 meV/Å
point 2
DAV:  12    -0.590278227828E+03   -0.26480E-06   -0.17291E-05  5140   0.160E-02
   1 F= -.59027823E+03 E0= -.59027823E+03  d E =-.241779E-47
  in kB      -0.04471    -0.87803     1.12756     0.19972    -0.24922    28.19274
  largest force 173.6 meV/Å
point 3
DAV:  12    -0.590285959746E+03   -0.56647E-06   -0.52372E-06  3330   0.121E-02
   1 F= -.59028596E+03 E0= -.59028596E+03  d E =-.988858E-33
  in kB      -2.08934    -1.04336    -0.74277     0.47575     0.33084    26.00574
  largest force 211.5 meV/Å
point 4
DAV:  12    -0.590299051114E+03   -0.55947E-06   -0.16750E-05  5250   0.136E-02
   1 F= -.59029905E+03 E0= -.59029905E+03  d E =-.283333E-22
  in kB      -3.31184    -2.05683    -3.85602     0.34151     0.16291    26.03296
  largest force 419.2 meV/Å
point 5
DAV:  12    -0.590290791891E+03    0.32131E-06   -0.81294E-06  3920   0.124E-02
   1 F= -.59029079E+03 E0= -.59029079E+03  d E =-.229726E-28
  in kB      -1.29484    -1.64201    -2.12328    -0.65160     0.12655    26.39291
  largest force 358.3 meV/Å
point 6
DAV:  11    -0.590313272041E+03    0.14803E-05   -0.10996E-05  4200   0.196E-02
   1 F= -.59031327E+03 E0= -.59031327E+03  d E =-.838445E-19
  in kB      -1.15175    -1.10303    -1.09104     0.13064     0.00164    25.57010
  largest force 80.0 meV/Å
point 7
DAV:  11    -0.590312232173E+03    0.12712E-05   -0.29840E-06  3130   0.160E-02
   1 F= -.59031223E+03 E0= -.59031223E+03  d E =-.697507E-22
  in kB      -2.62544    -1.71050    -1.27486     0.42616     0.35333    25.55947
  largest force 201.1 meV/Å
point 8
DAV:  10    -0.590315746802E+03   -0.11022E-05   -0.19630E-05  5290   0.182E-02
   1 F= -.59031575E+03 E0= -.59031575E+03  d E =-.168949E-18
  in kB      -1.40512    -1.29808    -1.46872    -0.03713     0.03588    25.64602
  largest force 44.7 meV/Å
point 9
DAV:  10    -0.590317261308E+03   -0.93208E-06   -0.17933E-05  4720   0.150E-02
   1 F= -.59031726E+03 E0= -.59031726E+03  d E =-.501803E-19
  in kB      -1.73573    -1.45684    -1.47988     0.04291     0.11069    25.60883
  largest force 32.1 meV/Å
point 10
DAV:  10    -0.590318328506E+03    0.14526E-07   -0.11592E-05  4440   0.134E-02
   1 F= -.59031833E+03 E0= -.59031833E+03  d E =-.252687E-19
  in kB      -1.68217    -1.54265    -1.37088     0.05248     0.13788    25.34889
  largest force 78.1 meV/Å
point 11
DAV:  10    -0.590319641791E+03   -0.56954E-06   -0.18508E-05  5010   0.174E-02
   1 F= -.59031964E+03 E0= -.59031964E+03  d E =-.135421E-18
  in kB      -1.58238    -1.52290    -1.22261     0.06421     0.12931    25.16416
  largest force 50.3 meV/Å
point 12
DAV:  10    -0.590320770001E+03   -0.28702E-06   -0.15145E-05  4920   0.157E-02
   1 F= -.59032077E+03 E0= -.59032077E+03  d E =-.231179E-19
  in kB      -1.41224    -1.33519    -1.20892     0.10925     0.08120    25.19199
  largest force 53.5 meV/Å
point 13
DAV:  10    -0.590322065841E+03    0.73720E-06   -0.25925E-06  3080   0.115E-02
   1 F= -.59032207E+03 E0= -.59032207E+03  d E =-.730587E-20
  in kB      -1.35485    -1.35298    -1.37234     0.21526     0.01052    25.08818
  largest force 65.0 meV/Å
point 14
DAV:  12    -0.590319516179E+03    0.33531E-06   -0.24098E-05  5890   0.195E-02
   1 F= -.59031952E+03 E0= -.59031952E+03  d E =-.282635E-23
  in kB      -2.38671    -1.74572    -2.04220    -0.00166    -0.10139    24.26008
  largest force 297.2 meV/Å
point 15
DAV:  11    -0.590323083182E+03    0.59572E-06   -0.39852E-06  3350   0.127E-02
   1 F= -.59032308E+03 E0= -.59032308E+03  d E =-.786851E-21
  in kB      -1.25239    -1.28797    -1.30008     0.04188    -0.03881    24.74650
  largest force 56.8 meV/Å
point 16
DAV:  10    -0.590324318024E+03    0.15064E-05   -0.40993E-06  3600   0.146E-02
   1 F= -.59032432E+03 E0= -.59032432E+03  d E =-.119172E-20
  in kB      -1.57248    -1.44430    -1.45721    -0.06231     0.03123    24.35390
  largest force 58.5 meV/Å
point 17
DAV:  10    -0.590324588379E+03    0.95483E-06   -0.21895E-06  3190   0.111E-02
   1 F= -.59032459E+03 E0= -.59032459E+03  d E =-.100325E-21
  in kB      -1.89205    -1.40341    -1.46685    -0.01833     0.03780    24.17479
  largest force 111.0 meV/Å
point 18
DAV:  10    -0.590325189093E+03    0.32698E-07   -0.68624E-06  3600   0.121E-02
   1 F= -.59032519E+03 E0= -.59032519E+03  d E =-.107029E-22
  in kB      -1.47575    -1.43926    -1.46996     0.02673    -0.00597    24.31421
  largest force 47.2 meV/Å
```

The last point's cell, positions and forces are:

```
  volume of cell :      902.31
      direct lattice vectors                 reciprocal lattice vectors
     7.201300345 -0.079833727  0.005222536     0.138477907 -0.033951081  0.013127544
     2.134865517  8.722957956  0.039774851     0.001285505  0.114431734 -0.023320823
    -0.641036540  2.929159088 14.337602897    -0.000054007 -0.000305085  0.069806580

 POSITION                                       TOTAL-FORCE (eV/Angst)
 -----------------------------------------------------------------------------------
      1.06020      3.23720      7.76926         0.008983      0.021852      0.003328
      2.83285      4.05221      9.57934        -0.006238     -0.005593     -0.006379
      2.19784      6.35412     14.20086        -0.007422     -0.005473      0.024884
      5.67187      8.73177     11.78326        -0.001870      0.007781      0.009125
      2.20709      7.88386     10.80054         0.010564      0.000240     -0.006623
      7.59504      9.58192     13.42116         0.002937     -0.009664     -0.005702
      4.67407      3.36234     11.86935         0.000068      0.010975     -0.000173
      5.66314      5.47725     13.02241         0.000982     -0.001827     -0.005401
      6.27567      4.99795     10.50666        -0.015708     -0.001054      0.013294
      2.41520      7.68163      8.19966        -0.004068     -0.002691     -0.005307
      6.23091      5.29561      0.06148         0.002106     -0.001421     -0.001806
      3.85828      9.48677      9.44218         0.000505     -0.000357     -0.002583
      0.55291      2.48543      0.92497         0.015671      0.009461      0.008314
      2.75696      1.48606      1.65690         0.010095     -0.017627     -0.003838
      3.11925      4.72589      7.03540        -0.005871      0.002016      0.002423
      7.31333      8.56082      5.31557         0.010495      0.008005     -0.002909
      2.79052      6.34086      3.58158         0.006697     -0.001445     -0.002381
      8.12538      6.11998      6.07540         0.017502     -0.002651      0.005614
      4.16880      2.98469      3.77735        -0.000149     -0.001919     -0.005162
      6.04643      3.14776      5.65289        -0.000760     -0.000690      0.003015
      6.56457      4.01832      3.20698        -0.003883      0.003343      0.000454
      3.31754      7.15252      1.13750        -0.009106     -0.000534     -0.012840
      5.89878      7.18203      7.13491        -0.000820     -0.000267     -0.013689
      5.21685      7.36336      2.94666        -0.001993      0.013991      0.001077
      1.55801      2.59794     12.20772        -0.000563     -0.000442     -0.000611
      6.98896     10.30268      9.10953        -0.000015      0.000806     -0.001440
      2.06438      1.05253      4.89222        -0.004566      0.002500      0.002089
      7.58898      9.00592      1.91476        -0.002939     -0.001337     -0.002063
      5.23898     11.26103     14.36665        -0.002248     -0.002926      0.002885
      5.58831      4.38718      8.01441        -0.001909      0.000679     -0.001754
      1.75336     10.87496     10.62686        -0.001613     -0.002492      0.003716
      1.41730      5.35958     11.87058        -0.000622      0.000590      0.002428
      3.08968      8.67023     13.18141         0.001280      0.000155      0.000516
      3.23081      1.45303      7.09641         0.001303     -0.003152      0.002000
      2.59673      9.20964      3.07067        -0.000982     -0.010829      0.005551
      7.74240      6.31135      2.09939         0.001964     -0.001377      0.002251
      6.61175      3.07581     13.94383         0.000560      0.002457     -0.001786
      8.93604      9.89748      7.08595         0.000155      0.000067      0.001375
      7.02167      7.57963      9.50092         0.000788     -0.002328      0.000478
      1.56813      3.75016      4.85249         0.000500     -0.001339     -0.000187
      5.34676     10.76908     10.70674        -0.000511     -0.000698     -0.002100
      3.88036      0.73604      3.49097         0.002489      0.001600      0.005117
      6.69804      8.21394     13.04489        -0.009051      0.003240      0.000574
      1.88448      4.60454      8.28425         0.010526     -0.012087     -0.009189
      3.39873      7.85348      9.59791        -0.000617      0.002884      0.009783
      4.93304      5.02739     11.55889         0.009160     -0.002756     -0.004065
      2.12427      3.02257      1.33720        -0.017019      0.022953     -0.037634
      4.02998      6.27745      2.39153         0.001231     -0.007000      0.016812
      5.33763      4.03567      4.41638         0.004296      0.003306      0.001554
      6.71701      6.98979      5.65434        -0.026991     -0.007349      0.009948
      3.17663      6.83143      6.06066        -0.000347     -0.004905     -0.000578
      5.61834      3.20407      0.98935         0.007026     -0.004673     -0.002406
 -----------------------------------------------------------------------------------
    total drift:                               -0.003568     -0.004350      0.003116
```

The levels, in eV, are:

```
on the mesh  k = 0.0000 0.0000 0.0000  highest filled 1.8077  lowest empty 5.8980
on the mesh  k = 0.3333 0.5000 0.5000  highest filled 1.7676  lowest empty 5.8747
```

The gap is 5.8747 − 1.8077 = 4.0670 eV.

The table follows the longest of each kind of bond that the unstrained crystal has, which are the contacts within 1.2 times an atom's nearest distance and under 1 Å longer than the sum of the covalent radii, or else under 1.1 times that sum, counting only a cation's distances to anions. Together, the steps are:

| strain (%) | stress (GPa) | energy (meV/atom) | volume (Å³/atom) | space group | gap on the mesh (eV) | longest Ca–F (Å) | longest Ca–O (Å) | longest K–F (Å) | longest K–O (Å) | longest Pb–F (Å) | longest Pb–O (Å) | longest Se–O (Å) |
| --- | --- | --- | --- | --- | --- | --- | --- | --- | --- | --- | --- | --- |
| 0.00 | 0.004 | 0.00 | 16.957 | P1 | 4.446 | 2.246 | 2.319 | 2.896 | 3.257 | 2.794 | 2.824 | 1.737 |
| 5.31 | 0.933 | 2.76 | 16.982 | P1 | 4.448 | 2.281 | 2.316 | 2.781 | 3.418 | 2.884 | 2.772 | 1.744 |
| 10.60 | 1.680 | 10.05 | 17.033 | P1 | 4.341 | 2.309 | 2.343 | 2.801 | 3.623 | 2.999 | 2.777 | 1.750 |
| 15.80 | 2.172 | 20.76 | 17.139 | P1 | 4.221 | 2.331 | 2.393 | 2.937 | 3.919 | 3.148 | 2.740 | 1.754 |
| 21.06 | 2.431 | 34.20 | 17.352 | P1 | 4.067 | 2.338 | 2.383 | 3.276 | 4.093 | 3.315 | 3.007 | 1.760 |

At step 4 the atoms were still moving when the relaxation stopped, with a force of 47 meV/Å, so that row is no relaxed state. In the relaxed steps the other five stresses stay within 0.021 GPa of the unstrained cell's. The first step's rise in stress over its strain is 17.5 GPa, where the elastic tensor, calculated separately, gives 20.3 for a very small one. The work of a step is the mean of stress times volume at its two ends, times its logarithmic strain, summed over the components. Up to step 3 that comes to 20.9 meV per atom, against a rise in energy of 20.8.

The stress was at its highest in the last relaxed step, and the next step did not settle, so that stress, 2.17 GPa at a strain of 15.8%, is only a lower bound on this path's strength. By the last relaxed step a new bond has formed, K–O, from 3.93 Å at rest to 2.92, so the structure is rearranging and not only stretching. A contact that was no bond at rest counts as a new one once it comes from beyond 1.25 to within 1.15 times its atom's nearest distance at rest, or from beyond 1.5 to within 1.2, if it is then under 1 Å longer than the sum of the covalent radii.

### All the loads

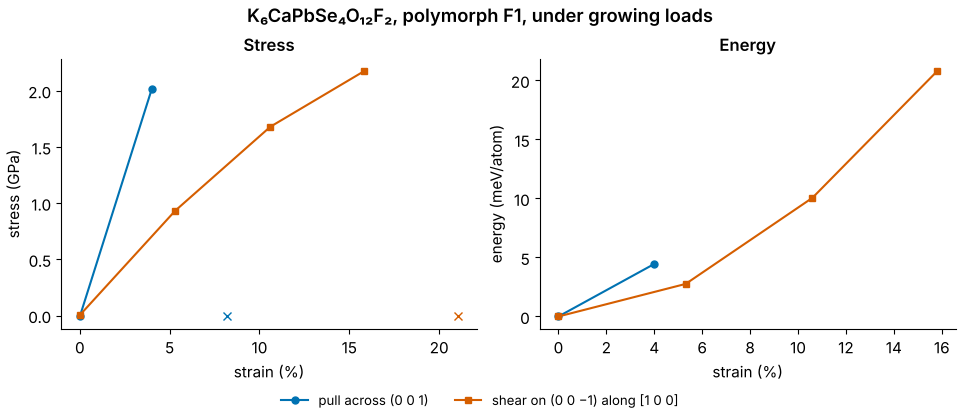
The stress (left) and the energy (right) of polymorph F1 along each load, with the other strains and the atoms relaxed at every step. A curve that ends without a peak gives only a lower bound on its strength. A cross at zero stress marks the strain of a further step, which isn't drawn since its atoms didn't settle.

In the pull across (0 0 1), the atoms were still moving when the last step stopped, with a force of 100 meV/Å. In the shear on (0 0 −1) along [1 0 0], step 2 stopped short of the limits, with a force of 29 meV/Å. In the shear on (0 0 −1) along [1 0 0], the atoms were still moving when the last step stopped, with a force of 47 meV/Å. By then one K–O contact had come from 3.93 Å at rest to a bond's 2.81, so the structure may have been changing into another. These strengths are for a perfect crystal at 0 K, with its symmetry kept, and along these loads alone. The weakest direction may be another, and vibrations and flaws would lower them all. Their ranges come from the steps' size alone, and leave out the k-mesh and the functional's error.
